# Simulated properties of Sn4B6Pb5O18, polymorph F2 (part 1 of 4)

The nominal charges in Sn4B6Pb5O18 are Sn +2, B +3, Pb +2 and O -2. A structure search gave the polymorphs and their orderings their names. “The learned potential” is the interatomic potential of that search. PET-MAD and PET-OMat are open learned potentials, and are named wherever they're used. Our DFT code, like VASP, is a plane-wave DFT code. These logs supplement a report on the compound, whose other calculations supply the inputs that aren't derived here.

F2-6, an ordering of polymorph F2, as relaxed in r²SCAN+rVV10 with no U, in fractional coordinates:
P1; a 5.057, b 8.444, c 13.315, α 77.3, β 79.5, γ 73.4
Sn 0.536 0.350 0.722
Sn 0.617 0.653 0.235
Sn 0.265 0.636 0.914
Sn 0.940 0.653 0.577
B 0.430 0.786 0.453
B 0.684 0.208 0.522
B 0.102 0.797 0.123
B 0.364 0.185 0.190
B 0.761 0.785 0.789
B 0.058 0.192 0.853
Pb 0.579 0.001 0.980
Pb 0.199 0.354 0.386
Pb 0.233 0.997 0.654
Pb 0.851 0.351 0.054
Pb 0.909 0.002 0.323
O 0.391 0.752 0.362
O 0.771 0.197 0.617
O 0.894 0.802 0.206
O 0.351 0.824 0.134
O 0.790 0.216 0.835
O 0.275 0.188 0.774
O 0.052 0.767 0.032
O 0.444 0.158 0.288
O 0.014 0.795 0.808
O 0.551 0.778 0.871
O 0.416 0.202 0.521
O 0.859 0.222 0.432
O 0.715 0.792 0.690
O 0.109 0.163 0.955
O 0.680 0.803 0.469
O 0.203 0.813 0.529
O 0.086 0.211 0.185
O 0.556 0.185 0.103
Sn has 3 O at 2.06–2.10 Å; B has 3 O at 1.36–1.39 Å; Pb has 3 or 6 O at 2.21–2.77 Å.
By those neighbours, no two Sn share an anion; no two B share an anion; the Pb polyhedra share corners with one another and form chains. All the bonds between cations and anions together form sheets.

A calculation below may use another cell or other axes, or relax the structure again.

## Charges and bonding of Sn4B6Pb5O18 in polymorph F2

Values are weighted means over 3 orderings of this polymorph, ordering F2-6 (P1) (44%), ordering F2-1 (P1) (29%) and ordering F2-13 (P1) (26%), which together stand for 100% of its weight at 300 K. Each one's share includes the orderings that it stands for, which have no DFT of their own.

Bader's analysis divides space at the surfaces across which the electron density has no gradient, so that each nucleus has a basin. The basins were found in the density of all electrons, rebuilt from the projector-augmented waves, with the weights of Yu and Trinkle in critic2. The smooth valence density was then added up in them, since a grid can't resolve the cusps at the nuclei.

### Ordering F2-6 (P1)

The cell has 33 atoms, and these vectors in Å, which fix the axes x, y and z and all fractional coordinates: a₁ = (5.0571, 0.0206, 0.0017); a₂ = (2.3790, 8.1023, 0.0308); a₃ = (2.4233, 2.2887, 12.8906). The density is that of r²SCAN+rVV10 in VASP at 600 eV, on a 4×2×2 mesh of k-points, and is tabulated on a grid of 80×128×192 points.

```
       N       E                     dE             d eps       ncg     rms          rms(c)
DAV:   1    -0.586434938189E+03   -0.58643E+03   -0.68761E+00  6936   0.315E+01    0.235E+00
DAV:   2    -0.586487176582E+03   -0.52238E-01   -0.78009E-01  7728   0.808E+00    0.128E+00
DAV:   3    -0.586503716496E+03   -0.16540E-01   -0.15127E-01  7728   0.512E+00    0.453E-01
DAV:   4    -0.586508454180E+03   -0.47377E-02   -0.32970E-02  7728   0.168E+00    0.349E-01
DAV:   5    -0.586509085980E+03   -0.63180E-03   -0.63198E-03  7728   0.767E-01    0.218E-01
DAV:   6    -0.586508821117E+03    0.26486E-03   -0.33753E-03  7424   0.739E-01    0.465E-02
DAV:   7    -0.586508841500E+03   -0.20382E-04   -0.66092E-04  6968   0.288E-01    0.212E-02
DAV:   8    -0.586508757738E+03    0.83761E-04   -0.20001E-04  5216   0.121E-01    0.138E-02
DAV:   9    -0.586508740960E+03    0.16779E-04   -0.55020E-05  4104   0.807E-02    0.282E-03
DAV:  10    -0.586508725571E+03    0.15389E-04   -0.19080E-05  3648   0.610E-02    0.148E-03
DAV:  11    -0.586508726350E+03   -0.77912E-06   -0.62926E-06  3128   0.485E-02
   1 F= -.58650873E+03 E0= -.58650873E+03  d E =-.783030E-33
```

This is critic2's table, with the atoms in order of atomic number. Volumes are in bohr³, each of 0.14818 Å³. The last column has the valence electrons in each basin, and the columns cp, ncp and mult, which label the sites, aren't used. Nor are Pop and Lap, the sums of the whole density and its Laplacian, which the cusps spoil.

```
* Integrated atomic properties
# Integrable properties 1 to 4
# Id   cp   ncp   Name  Z   mult     Volume            Pop             Lap          electrons
  1    1    1      B    5   --   1.28373636E+01  2.62464881E+00  1.73503512E-02  6.30959716E-01
  2    2    2      B    5   --   1.28055022E+01  2.62071009E+00 -3.13654295E-02  6.31967331E-01
  3    3    3      B    5   --   1.28158822E+01  2.62465545E+00  2.95151802E-02  6.32250153E-01
  4    4    4      B    5   --   1.25400548E+01  2.61932659E+00  7.49745967E-02  6.30670896E-01
  5    5    5      B    5   --   1.29541851E+01  2.61598821E+00 -1.02696689E-01  6.27567182E-01
  6    6    6      B    5   --   1.26827536E+01  2.61835348E+00  2.96785632E-02  6.28152478E-01
  7    7    7      O    8   --   1.13955440E+02  9.47484987E+00  2.80695740E+00  7.50668804E+00
  8    8    8      O    8   --   1.07503079E+02  9.46013070E+00  2.58019294E-01  7.49314156E+00
  9    9    9      O    8   --   1.07678160E+02  9.44462207E+00 -1.92863874E+00  7.48519979E+00
  10   10   10     O    8   --   1.06617973E+02  9.47438943E+00  3.62975283E-02  7.49451635E+00
  11   11   11     O    8   --   1.11779363E+02  9.49540826E+00  3.93383133E-02  7.50906156E+00
  12   12   12     O    8   --   1.08712204E+02  9.50542711E+00  1.69738709E-01  7.50636844E+00
  13   13   13     O    8   --   1.12670843E+02  9.53471786E+00 -5.69857799E-01  7.51409623E+00
  14   14   14     O    8   --   1.06388276E+02  9.43647016E+00  3.08509006E-01  7.46333197E+00
  15   15   15     O    8   --   1.09545409E+02  9.59464057E+00  1.29095423E-01  7.50112165E+00
  16   16   16     O    8   --   1.10869580E+02  9.50681710E+00  1.09880306E+00  7.50116554E+00
  17   17   17     O    8   --   1.07484467E+02  9.52013475E+00  3.09005793E-01  7.46133721E+00
  18   18   18     O    8   --   1.11516864E+02  9.47245017E+00 -1.66054753E+00  7.48218173E+00
  19   19   19     O    8   --   1.10107795E+02  9.46817314E+00 -7.49620903E-01  7.50128417E+00
  20   20   20     O    8   --   1.05255521E+02  9.47464253E+00 -3.06266906E-02  7.46572186E+00
  21   21   21     O    8   --   1.09713541E+02  9.50793570E+00  5.22944992E-02  7.50568632E+00
  22   22   22     O    8   --   1.06984490E+02  9.47592015E+00 -4.07656371E-01  7.48986485E+00
  23   23   23     O    8   --   1.08246662E+02  9.45566104E+00 -7.02445638E-01  7.46750990E+00
  24   24   24     O    8   --   1.09088405E+02  9.45692817E+00 -1.63898177E-02  7.48073148E+00
  25   25   25     Sn   50  --   1.80222445E+02  4.70136486E+01  4.37126897E-01  1.26285882E+01
  26   26   26     Sn   50  --   1.77199069E+02  4.72866580E+01 -8.16777352E-02  1.26161807E+01
  27   27   27     Sn   50  --   1.75600530E+02  4.66893081E+01 -2.80187356E-01  1.26181672E+01
  28   28   28     Sn   50  --   1.80302542E+02  4.70404682E+01 -3.88125116E-01  1.26253763E+01
  29   29   29     Pb   82  --   1.43781331E+02  7.83716095E+01 -8.56906874E-01  1.44996196E+01
  30   30   30     Pb   82  --   1.87411331E+02  8.27564397E+01 -2.57174699E+00  1.46979029E+01
  31   31   31     Pb   82  --   1.44800176E+02  7.35753821E+01  1.14880763E-01  1.44885717E+01
  32   32   32     Pb   82  --   1.85241017E+02  7.94812238E+01  4.21000797E-01  1.47177500E+01
  33   33   33     Pb   82  --   1.42219457E+02  8.36282801E+01  4.04590350E+00  1.44972668E+01
------------------------------------------------------------------------------------------------
  Sum                            3.55753171E+03  7.72326019E+02 -1.27311495E-11  2.62000000E+02
```

critic2 took 11.8 s, reading the grids included, with 16 threads (AMD EPYC).

The basins hold 262.000 of the cell's 262 valence electrons, and fill 527.17 of its 527.17 Å³. An atom's charge is the valence count that the calculation gives it, less the electrons N in its basin. Its radius is that of a sphere of the basin's volume.

| Site | Atoms | Fractional position | Valence | N | Charge (e) | Volume (Å³) | Radius (Å) |
| --- | --- | --- | --- | --- | --- | --- | --- |
| Sn1 | 1 | 0.536 0.350 0.722 | 14 | 12.629 | +1.371 | 26.71 | 1.85 |
| Sn2 | 1 | 0.617 0.653 0.235 | 14 | 12.616 | +1.384 | 26.26 | 1.84 |
| Sn3 | 1 | 0.265 0.636 0.914 | 14 | 12.618 | +1.382 | 26.02 | 1.84 |
| Sn4 | 1 | 0.940 0.653 0.577 | 14 | 12.625 | +1.375 | 26.72 | 1.85 |
| B1 | 1 | 0.430 0.786 0.453 | 3 | 0.631 | +2.369 | 1.90 | 0.77 |
| B2 | 1 | 0.684 0.208 0.522 | 3 | 0.632 | +2.368 | 1.90 | 0.77 |
| B3 | 1 | 0.102 0.797 0.123 | 3 | 0.632 | +2.368 | 1.90 | 0.77 |
| B4 | 1 | 0.364 0.185 0.190 | 3 | 0.631 | +2.369 | 1.86 | 0.76 |
| B5 | 1 | 0.761 0.785 0.789 | 3 | 0.628 | +2.372 | 1.92 | 0.77 |
| B6 | 1 | 0.058 0.192 0.853 | 3 | 0.628 | +2.372 | 1.88 | 0.77 |
| Pb1 | 1 | 0.579 0.001 0.980 | 16 | 14.500 | +1.500 | 21.31 | 1.72 |
| Pb2 | 1 | 0.199 0.354 0.386 | 16 | 14.698 | +1.302 | 27.77 | 1.88 |
| Pb3 | 1 | 0.233 0.997 0.654 | 16 | 14.489 | +1.511 | 21.46 | 1.72 |
| Pb4 | 1 | 0.851 0.351 0.054 | 16 | 14.718 | +1.282 | 27.45 | 1.87 |
| Pb5 | 1 | 0.909 0.002 0.323 | 16 | 14.497 | +1.503 | 21.07 | 1.71 |
| O1 | 1 | 0.391 0.752 0.362 | 6 | 7.507 | -1.507 | 16.89 | 1.59 |
| O2 | 1 | 0.771 0.197 0.617 | 6 | 7.493 | -1.493 | 15.93 | 1.56 |
| O3 | 1 | 0.894 0.802 0.206 | 6 | 7.485 | -1.485 | 15.96 | 1.56 |
| O4 | 1 | 0.351 0.824 0.134 | 6 | 7.495 | -1.495 | 15.80 | 1.56 |
| O5 | 1 | 0.790 0.216 0.835 | 6 | 7.509 | -1.509 | 16.56 | 1.58 |
| O6 | 1 | 0.275 0.188 0.774 | 6 | 7.506 | -1.506 | 16.11 | 1.57 |
| O7 | 1 | 0.052 0.767 0.032 | 6 | 7.514 | -1.514 | 16.70 | 1.59 |
| O8 | 1 | 0.444 0.158 0.288 | 6 | 7.463 | -1.463 | 15.77 | 1.56 |
| O9 | 1 | 0.014 0.795 0.808 | 6 | 7.501 | -1.501 | 16.23 | 1.57 |
| O10 | 1 | 0.551 0.778 0.871 | 6 | 7.501 | -1.501 | 16.43 | 1.58 |
| O11 | 1 | 0.416 0.202 0.520 | 6 | 7.461 | -1.461 | 15.93 | 1.56 |
| O12 | 1 | 0.859 0.222 0.432 | 6 | 7.482 | -1.482 | 16.53 | 1.58 |
| O13 | 1 | 0.715 0.792 0.690 | 6 | 7.501 | -1.501 | 16.32 | 1.57 |
| O14 | 1 | 0.109 0.163 0.955 | 6 | 7.466 | -1.466 | 15.60 | 1.55 |
| O15 | 1 | 0.680 0.803 0.469 | 6 | 7.506 | -1.506 | 16.26 | 1.57 |
| O16 | 1 | 0.203 0.813 0.529 | 6 | 7.490 | -1.490 | 15.85 | 1.56 |
| O17 | 1 | 0.086 0.211 0.185 | 6 | 7.468 | -1.468 | 16.04 | 1.56 |
| O18 | 1 | 0.556 0.185 0.103 | 6 | 7.481 | -1.481 | 16.17 | 1.57 |

For an error bar the charges were found again in r²SCAN with lighter settings: 500 eV, a 3×2×1 mesh, a grid of 60×100×160 points and no rVV10.

```
* Integrated atomic properties
# Integrable properties 1 to 4
# Id   cp   ncp   Name  Z   mult     Volume            Pop             Lap          electrons
  1    1    1      B    5   --   1.33001803E+01  2.63014844E+00 -1.17199039E-02  6.48736598E-01
  2    2    2      B    5   --   1.33816909E+01  2.64356761E+00 -1.85440797E-01  6.52221840E-01
  3    3    3      B    5   --   1.33204616E+01  2.63825806E+00  9.47410683E-02  6.51417431E-01
  4    4    4      B    5   --   1.30775776E+01  2.63230228E+00  9.30438983E-02  6.50994971E-01
  5    5    5      B    5   --   1.34989172E+01  2.62612107E+00  1.72892104E-01  6.46954871E-01
  6    6    6      B    5   --   1.31781936E+01  2.62651793E+00  3.13939328E-01  6.47455136E-01
  7    7    7      O    8   --   1.14187658E+02  9.48079535E+00 -2.66822989E+00  7.50362736E+00
  8    8    8      O    8   --   1.07503169E+02  9.47694947E+00  1.01969995E-01  7.48871146E+00
  9    9    9      O    8   --   1.07379987E+02  9.51762188E+00  7.60615254E-01  7.47844932E+00
  10   10   10     O    8   --   1.06244618E+02  9.42506165E+00 -2.69672697E-01  7.48760400E+00
  11   11   11     O    8   --   1.11474953E+02  9.41261614E+00  7.83982609E-01  7.50293987E+00
  12   12   12     O    8   --   1.08419302E+02  9.45387004E+00  8.73102092E-01  7.49962742E+00
  13   13   13     O    8   --   1.12884165E+02  9.63071771E+00  5.72947167E+00  7.51037172E+00
  14   14   14     O    8   --   1.06299105E+02  9.44277170E+00  2.69533941E-01  7.45852559E+00
  15   15   15     O    8   --   1.09181916E+02  9.44780241E+00 -1.58337692E-01  7.49407531E+00
  16   16   16     O    8   --   1.10445256E+02  9.52447527E+00 -1.11091900E+00  7.49371155E+00
  17   17   17     O    8   --   1.07216411E+02  9.51983256E+00  5.60666122E-01  7.45466452E+00
  18   18   18     O    8   --   1.11286565E+02  9.44996251E+00  1.53686484E+00  7.47521084E+00
  19   19   19     O    8   --   1.10257873E+02  9.50028478E+00 -4.89167998E-01  7.49756843E+00
  20   20   20     O    8   --   1.05169367E+02  9.39925219E+00 -3.01091723E+00  7.46037973E+00
  21   21   21     O    8   --   1.09347052E+02  9.59982793E+00 -4.90329635E-02  7.49959465E+00
  22   22   22     O    8   --   1.06749628E+02  9.44516992E+00  4.01683353E-01  7.48334531E+00
  23   23   23     O    8   --   1.07995185E+02  9.46875573E+00  1.86508296E-02  7.46056819E+00
  24   24   24     O    8   --   1.08886612E+02  9.37547448E+00 -3.97103429E-01  7.47430691E+00
  25   25   25     Sn   50  --   1.80403611E+02  4.72197136E+01 -8.65798431E-01  1.26287860E+01
  26   26   26     Sn   50  --   1.77240068E+02  4.67165723E+01 -2.33150883E-01  1.26163600E+01
  27   27   27     Sn   50  --   1.75685970E+02  4.71615763E+01  1.77852485E+00  1.26184528E+01
  28   28   28     Sn   50  --   1.80348680E+02  4.58226995E+01 -2.03170218E-01  1.26258750E+01
  29   29   29     Pb   82  --   1.43726895E+02  8.60535818E+01  3.99792167E+00  1.44970528E+01
  30   30   30     Pb   82  --   1.87283434E+02  7.83543082E+01  1.20963035E+00  1.46957781E+01
  31   31   31     Pb   82  --   1.44679142E+02  7.37253075E+01 -7.65979087E-02  1.44856683E+01
  32   32   32     Pb   82  --   1.85367361E+02  8.56496045E+01 -7.93957872E+00  1.47163583E+01
  33   33   33     Pb   82  --   1.42110707E+02  7.39731701E+01 -1.02839621E+00  1.44946070E+01
------------------------------------------------------------------------------------------------
  Sum                            3.55753171E+03  7.71044691E+02  1.39821488E-11  2.62000001E+02
```

critic2 took 5.4 s, reading the grids included, with 16 threads (Intel(R) Xeon(R) Processor).

Then they were found with those settings in the hybrid HSE06.

```
       N       E                     dE             d eps       ncg     rms          rms(c)
DAV:   1    -0.271260773860E+03   -0.27126E+03   -0.14397E+01  1976   0.423E+01    0.298E+00
DAV:   2    -0.271353972654E+03   -0.93199E-01   -0.22526E+00  2368   0.154E+01    0.247E+00
DAV:   3    -0.271241860622E+03    0.11211E+00   -0.21394E-01  1984   0.564E+00    0.162E+00
DAV:   4    -0.271201393802E+03    0.40467E-01   -0.10401E-01  1968   0.359E+00    0.106E+00
DAV:   5    -0.271188094059E+03    0.13300E-01   -0.45010E-02  1852   0.191E+00    0.715E-01
DAV:   6    -0.271182748310E+03    0.53457E-02   -0.12303E-02  1432   0.127E+00    0.484E-01
DAV:   7    -0.271180772537E+03    0.19758E-02   -0.57330E-03  1240   0.772E-01    0.336E-01
DAV:   8    -0.271179987657E+03    0.78488E-03   -0.24010E-03   988   0.583E-01    0.238E-01
DAV:   9    -0.271179642340E+03    0.34532E-03   -0.11336E-03   772   0.541E-01    0.173E-01
DAV:  10    -0.271179507505E+03    0.13483E-03   -0.79281E-04   736   0.482E-01    0.129E-01
DAV:  11    -0.271179471597E+03    0.35909E-04   -0.75678E-04   724   0.528E-01    0.943E-02
DAV:  12    -0.271179489984E+03   -0.18387E-04   -0.70404E-04   688   0.460E-01    0.700E-02
DAV:  13    -0.271179531950E+03   -0.41966E-04   -0.64518E-04   688   0.491E-01    0.517E-02
DAV:  14    -0.271179581459E+03   -0.49509E-04   -0.57478E-04   688   0.423E-01
   1 F= -.27117958E+03 E0= -.27117958E+03  d E =-.184362E-47
```

```
* Integrated atomic properties
# Integrable properties 1 to 4
# Id   cp   ncp   Name  Z   mult     Volume            Pop             Lap          electrons
  1    1    1      B    5   --   1.35481489E+01  2.64602406E+00 -2.59889195E-02  6.64506729E-01
  2    2    2      B    5   --   1.36290187E+01  2.65923578E+00 -1.83604319E-01  6.67772619E-01
  3    3    3      B    5   --   1.35621394E+01  2.65397881E+00  8.34999423E-02  6.67035448E-01
  4    4    4      B    5   --   1.33159169E+01  2.64796941E+00  9.33688812E-02  6.66536463E-01
  5    5    5      B    5   --   1.37471446E+01  2.64178591E+00  1.60362163E-01  6.62527924E-01
  6    6    6      B    5   --   1.34182277E+01  2.64221365E+00  3.16236241E-01  6.63048349E-01
  7    7    7      O    8   --   1.14548099E+02  9.48667050E+00 -2.61051112E+00  7.50938495E+00
  8    8    8      O    8   --   1.07873752E+02  9.48314344E+00  9.89916121E-02  7.49475034E+00
  9    9    9      O    8   --   1.07752623E+02  9.52385201E+00  8.05936694E-01  7.48451760E+00
  10   10   10     O    8   --   1.06645605E+02  9.43129024E+00 -3.00069658E-01  7.49365317E+00
  11   11   11     O    8   --   1.11909441E+02  9.41957242E+00  8.50019110E-01  7.50978440E+00
  12   12   12     O    8   --   1.08777435E+02  9.46020251E+00  9.19891863E-01  7.50581927E+00
  13   13   13     O    8   --   1.13237256E+02  9.63662861E+00  5.54170045E+00  7.51624049E+00
  14   14   14     O    8   --   1.07072062E+02  9.45472106E+00  2.73523635E-01  7.47014949E+00
  15   15   15     O    8   --   1.09603413E+02  9.45430628E+00 -1.82840832E-01  7.50045260E+00
  16   16   16     O    8   --   1.10790976E+02  9.53045965E+00 -1.27781457E+00  7.49958690E+00
  17   17   17     O    8   --   1.07921558E+02  9.53126280E+00  4.89463109E-01  7.46584406E+00
  18   18   18     O    8   --   1.12038516E+02  9.46088217E+00  1.23239904E+00  7.48587123E+00
  19   19   19     O    8   --   1.10628562E+02  9.50650764E+00 -3.53952804E-01  7.50369603E+00
  20   20   20     O    8   --   1.05892670E+02  9.41053301E+00 -2.84775905E+00  7.47136376E+00
  21   21   21     O    8   --   1.09725057E+02  9.60561770E+00 -3.54787433E-02  7.50529646E+00
  22   22   22     O    8   --   1.07206019E+02  9.45266934E+00  3.94365998E-01  7.49065922E+00
  23   23   23     O    8   --   1.08723653E+02  9.48036392E+00  1.46900553E-02  7.47185360E+00
  24   24   24     O    8   --   1.09561614E+02  9.38584508E+00 -1.67290936E+00  7.48436910E+00
  25   25   25     Sn   50  --   1.80336055E+02  4.72061506E+01 -8.55869838E-01  1.26159981E+01
  26   26   26     Sn   50  --   1.77308189E+02  4.67039441E+01 -2.58665748E-01  1.26040685E+01
  27   27   27     Sn   50  --   1.75708694E+02  4.71496114E+01  1.67688498E+00  1.26068733E+01
  28   28   28     Sn   50  --   1.80306211E+02  4.58093026E+01 -2.23668290E-01  1.26131030E+01
  29   29   29     Pb   82  --   1.41391812E+02  8.60121607E+01  4.69748338E+00  1.44564377E+01
  30   30   30     Pb   82  --   1.85566585E+02  7.83211004E+01  1.37898763E+00  1.46631028E+01
  31   31   31     Pb   82  --   1.42289979E+02  7.36850058E+01 -1.57765091E-01  1.44454231E+01
  32   32   32     Pb   82  --   1.83663623E+02  8.56174402E+01 -6.94518214E+00  1.46852383E+01
  33   33   33     Pb   82  --   1.39831658E+02  7.39337393E+01 -1.09572431E+00  1.44550362E+01
------------------------------------------------------------------------------------------------
  Sum                            3.55753171E+03  7.71044191E+02  1.59627866E-12  2.62000001E+02
```

The error bar is the root of the sum of the squares of the two changes in each element's mean. It covers the settings and the choice between these two functionals, and not the choice of how to divide space.

| Element | First run (e) | Lighter settings (e) | HSE06 (e) | ± |
| --- | --- | --- | --- | --- |
| Sn | +1.378 | +1.378 | +1.390 | 0.012 |
| B | +2.370 | +2.350 | +2.335 | 0.025 |
| Pb | +1.420 | +1.422 | +1.459 | 0.037 |
| O | -1.490 | -1.485 | -1.492 | 0.010 |

Hirshfeld's rule divides space otherwise. It shares the density at each point among the atoms in proportion to their free, neutral densities, and usually gives smaller charges. Here it was applied to the smooth valence density of the first run.

```
* Integrated atomic properties
# Integrable properties 1 to 4
# Id   cp   ncp   Name  Z   mult     Volume            Pop             Lap          electrons
  1    1    1      B    5   --   8.22221439E+01  4.78243778E+00  4.01754510E+00  2.80878011E+00
  2    2    2      B    5   --   8.14516649E+01  4.78797459E+00  4.01799837E+00  2.81893364E+00
  3    3    3      B    5   --   8.08719135E+01  4.77973293E+00  4.01130506E+00  2.80712111E+00
  4    4    4      B    5   --   8.02287672E+01  4.79376863E+00  4.03169456E+00  2.82448783E+00
  5    5    5      B    5   --   8.22871068E+01  4.77560946E+00  4.01801588E+00  2.80712726E+00
  6    6    6      B    5   --   8.08457581E+01  4.78593564E+00  4.00771290E+00  2.81537436E+00
  7    7    7      O    8   --   6.14413536E+01  8.28642353E+00 -2.66628222E+00  6.30821421E+00
  8    8    8      O    8   --   5.93540224E+01  8.27544292E+00 -2.69822314E+00  6.29870043E+00
  9    9    9      O    8   --   5.93846744E+01  8.26293390E+00 -2.68416051E+00  6.29380201E+00
  10   10   10     O    8   --   5.89647975E+01  8.28615291E+00 -2.70704932E+00  6.29671813E+00
  11   11   11     O    8   --   6.01288470E+01  8.30067234E+00 -2.70021863E+00  6.30446743E+00
  12   12   12     O    8   --   5.93420569E+01  8.31121754E+00 -2.71012170E+00  6.30242897E+00
  13   13   13     O    8   --   6.06103665E+01  8.33918011E+00 -2.69509589E+00  6.30858785E+00
  14   14   14     O    8   --   5.95645939E+01  8.28985002E+00 -2.62994848E+00  6.30707946E+00
  15   15   15     O    8   --   5.98369056E+01  8.40598099E+00 -2.70047341E+00  6.30261898E+00
  16   16   16     O    8   --   6.01833497E+01  8.31793651E+00 -2.68923456E+00  6.30245347E+00
  17   17   17     O    8   --   6.01923491E+01  8.37691589E+00 -2.62672726E+00  6.30795571E+00
  18   18   18     O    8   --   6.10229791E+01  8.31758346E+00 -2.61988551E+00  6.31716838E+00
  19   19   19     O    8   --   6.00110014E+01  8.27840582E+00 -2.69306576E+00  6.30167293E+00
  20   20   20     O    8   --   5.93293843E+01  8.32553932E+00 -2.63051789E+00  6.30666365E+00
  21   21   21     O    8   --   5.96503613E+01  8.31535154E+00 -2.70365258E+00  6.30314577E+00
  22   22   22     O    8   --   5.89968841E+01  8.29330098E+00 -2.70131103E+00  6.29771091E+00
  23   23   23     O    8   --   6.04264525E+01  8.31082508E+00 -2.61260757E+00  6.31248281E+00
  24   24   24     O    8   --   6.02546859E+01  8.30220732E+00 -2.63180534E+00  6.31595536E+00
  25   25   25     Sn   50  --   2.27851200E+02  4.79783911E+01  2.64668895E+00  1.36006190E+01
  26   26   26     Sn   50  --   2.22747773E+02  4.82507325E+01  2.72421929E+00  1.35876122E+01
  27   27   27     Sn   50  --   2.23559230E+02  4.76639925E+01  2.71697930E+00  1.36003478E+01
  28   28   28     Sn   50  --   2.26568972E+02  4.80026091E+01  2.66043107E+00  1.35948354E+01
  29   29   29     Pb   82  --   2.03714608E+02  7.92699515E+01  2.89257445E+00  1.54029356E+01
  30   30   30     Pb   82  --   2.39516258E+02  8.35601036E+01  2.27577142E+00  1.55088954E+01
  31   31   31     Pb   82  --   2.06993854E+02  7.44752407E+01  2.91264656E+00  1.53933571E+01
  32   32   32     Pb   82  --   2.37436392E+02  8.02854536E+01  2.22550827E+00  1.55294353E+01
  33   33   33     Pb   82  --   2.02541006E+02  8.45381658E+01  2.94128964E+00  1.54123110E+01
------------------------------------------------------------------------------------------------
  Sum                            3.55753171E+03  7.72326019E+02 -1.58384417E-10  2.62000000E+02
```

critic2 took 19.4 s, reading the grids included, with 16 threads (AMD EPYC).

| Element | Valence | Mean N | Hirshfeld charge (e) | Bader charge (e) |
| --- | --- | --- | --- | --- |
| Sn | 14 | 13.596 | +0.404 | +1.378 |
| B | 3 | 2.814 | +0.186 | +2.370 |
| Pb | 16 | 15.449 | +0.551 | +1.420 |
| O | 6 | 6.305 | -0.305 | -1.490 |

The nominal charges are oxidation states that were assumed with the composition, and not calculated, so they need not be this structure's. Against them the mean Bader charges are Sn +1.38 for +2 (69%), B +2.37 for +3 (79%), Pb +1.42 for +2 (71%) and O -1.49 for -2 (75%).

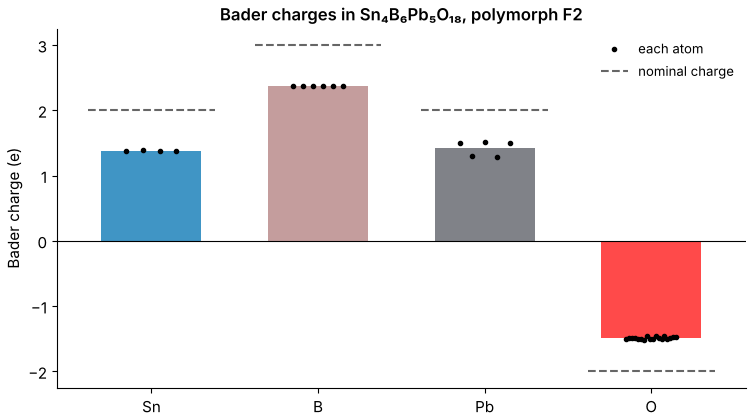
Ordering F2-6 (P1). The Bader charge of each atom (dots) and each element's mean (bars), with the assumed nominal charges (dashed).

Neighbours are pairs with no third atom in the sphere that they span, and within 1.2 times either atom's nearest distance, with each distance scaled by the two covalent radii. A contact with under a fifth of the density of the densest one between the same elements is left out, as is one whose line dips twice. Along each pair's straight line the density of all electrons was interpolated, and its least value found. That lies close to the bond critical point of an unbent bond. It is low where closed shells touch, and higher where electrons are shared. Its place divides the distance into two radii.

| Pair | Distance (Å) | In the cell | Least density (e/Å³) | First radius (Å) | Second radius (Å) |
| --- | --- | --- | --- | --- | --- |
| B2–O12 | 1.365 | 1 | 1.438 | 0.45 | 0.91 |
| B3–O7 | 1.365 | 1 | 1.426 | 0.45 | 0.91 |
| B1–O1 | 1.367 | 1 | 1.415 | 0.45 | 0.92 |
| B4–O18 | 1.372 | 1 | 1.415 | 0.45 | 0.92 |
| B1–O15 | 1.373 | 1 | 1.408 | 0.45 | 0.92 |
| B6–O5 | 1.374 | 1 | 1.392 | 0.45 | 0.92 |
| B4–O17 | 1.375 | 1 | 1.398 | 0.45 | 0.92 |
| B5–O13 | 1.375 | 1 | 1.398 | 0.45 | 0.92 |
| B5–O10 | 1.376 | 1 | 1.390 | 0.45 | 0.92 |
| B5–O9 | 1.376 | 1 | 1.395 | 0.45 | 0.92 |
| B2–O11 | 1.377 | 1 | 1.396 | 0.45 | 0.92 |
| B6–O14 | 1.377 | 1 | 1.404 | 0.45 | 0.92 |
| B6–O6 | 1.377 | 1 | 1.393 | 0.45 | 0.92 |
| B2–O2 | 1.383 | 1 | 1.371 | 0.46 | 0.93 |
| B3–O3 | 1.383 | 1 | 1.373 | 0.46 | 0.93 |
| B3–O4 | 1.384 | 1 | 1.374 | 0.46 | 0.93 |
| B4–O8 | 1.385 | 1 | 1.374 | 0.46 | 0.93 |
| B1–O16 | 1.386 | 1 | 1.364 | 0.46 | 0.93 |
| Sn2–O1 | 2.056 | 1 | 0.660 | 1.05 | 1.01 |
| Sn3–O10 | 2.060 | 1 | 0.655 | 1.05 | 1.01 |
| Sn3–O9 | 2.066 | 1 | 0.648 | 1.05 | 1.01 |
| Sn2–O3 | 2.071 | 1 | 0.650 | 1.06 | 1.01 |
| Sn4–O13 | 2.077 | 1 | 0.630 | 1.06 | 1.02 |
| Sn3–O7 | 2.078 | 1 | 0.625 | 1.06 | 1.02 |
| Sn4–O15 | 2.078 | 1 | 0.627 | 1.06 | 1.02 |
| Sn1–O5 | 2.079 | 1 | 0.625 | 1.06 | 1.02 |
| Sn1–O2 | 2.084 | 1 | 0.629 | 1.06 | 1.02 |
| Sn4–O16 | 2.087 | 1 | 0.624 | 1.06 | 1.02 |
| Sn1–O6 | 2.093 | 1 | 0.604 | 1.07 | 1.03 |
| Sn2–O4 | 2.098 | 1 | 0.605 | 1.07 | 1.03 |
| Pb4–O17 | 2.210 | 1 | 0.555 | 1.17 | 1.04 |
| Pb2–O11 | 2.226 | 1 | 0.539 | 1.18 | 1.05 |
| Pb2–O12 | 2.233 | 1 | 0.524 | 1.18 | 1.05 |
| Pb4–O18 | 2.249 | 1 | 0.503 | 1.19 | 1.06 |
| Pb4–O14 | 2.254 | 1 | 0.502 | 1.19 | 1.06 |
| Pb2–O8 | 2.271 | 1 | 0.487 | 1.20 | 1.07 |
| Pb5–O8 | 2.418 | 1 | 0.352 | 1.28 | 1.14 |
| Pb1–O14 | 2.423 | 1 | 0.350 | 1.28 | 1.14 |
| Pb3–O11 | 2.438 | 1 | 0.335 | 1.29 | 1.15 |
| Pb1–O18 | 2.457 | 1 | 0.321 | 1.30 | 1.15 |
| Pb5–O17 | 2.489 | 1 | 0.304 | 1.32 | 1.17 |
| Pb3–O2 | 2.520 | 1 | 0.281 | 1.34 | 1.18 |
| Pb5–O12 | 2.529 | 1 | 0.277 | 1.34 | 1.19 |
| Pb1–O4 | 2.554 | 1 | 0.263 | 1.35 | 1.20 |
| Pb3–O16 | 2.556 | 1 | 0.265 | 1.35 | 1.20 |
| Pb5–O3 | 2.560 | 1 | 0.261 | 1.36 | 1.20 |
| Pb3–O6 | 2.582 | 1 | 0.250 | 1.37 | 1.21 |
| Pb5–O15 | 2.607 | 1 | 0.236 | 1.38 | 1.23 |
| Pb3–O13 | 2.614 | 1 | 0.235 | 1.39 | 1.23 |
| Pb1–O5 | 2.640 | 1 | 0.224 | 1.40 | 1.24 |
| Pb3–O9 | 2.656 | 1 | 0.217 | 1.41 | 1.25 |
| Pb1–O10 | 2.661 | 1 | 0.214 | 1.41 | 1.25 |
| Pb1–O7 | 2.720 | 1 | 0.191 | 1.47 | 1.25 |
| Pb5–O1 | 2.774 | 1 | 0.173 | 1.50 | 1.28 |

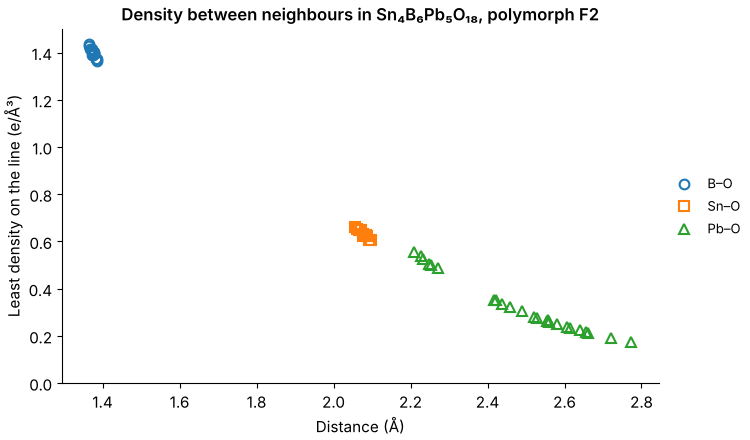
Ordering F2-6 (P1). The least electron density on the straight line between each pair of neighbours, against their distance.

This is the density in e/Å³ along the densest contact of each pair of elements, against the share of the way from the first atom to the second.

| Share | B–O, 1.36 Å | Sn–O, 2.06 Å | Pb–O, 2.21 Å |
| --- | --- | --- | --- |
| 0.15 | 12.1 | 32.6 | 49.2 |
| 0.20 | 4.29 | 21.2 | 19.9 |
| 0.25 | 2.06 | 11.4 | 10.1 |
| 0.30 | 1.5 | 5.37 | 4.92 |
| 0.35 | 1.45 | 2.51 | 2.41 |
| 0.40 | 1.59 | 1.28 | 1.27 |
| 0.45 | 1.83 | 0.804 | 0.769 |
| 0.50 | 2.14 | 0.663 | 0.58 |
| 0.55 | 2.56 | 0.707 | 0.566 |
| 0.60 | 3.1 | 0.899 | 0.689 |
| 0.65 | 3.81 | 1.28 | 0.983 |
| 0.70 | 4.69 | 1.91 | 1.53 |
| 0.75 | 5.72 | 2.91 | 2.44 |
| 0.80 | 7.06 | 4.38 | 3.88 |
| 0.85 | 11.6 | 6.25 | 5.84 |

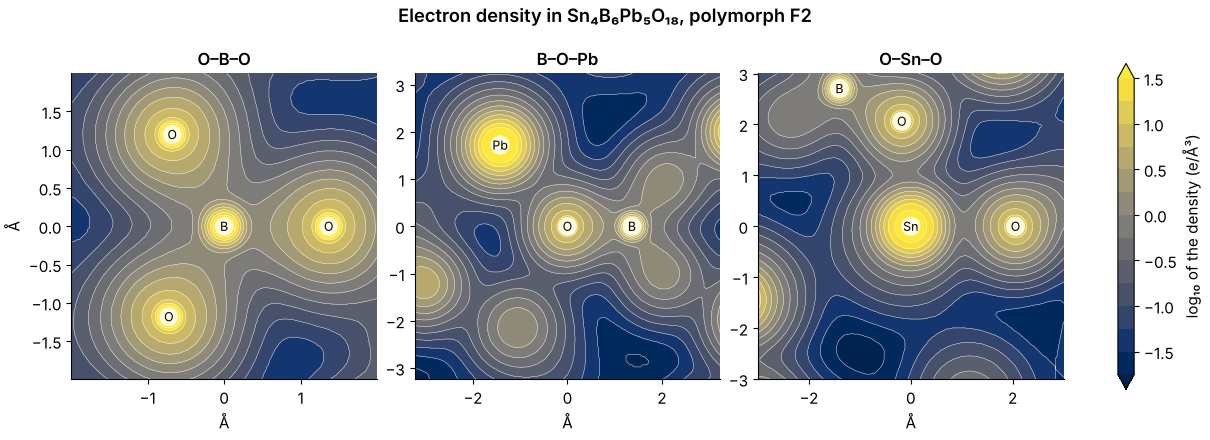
Ordering F2-6 (P1). The density of all electrons in planes through O–B–O, B–O–Pb and O–Sn–O, with contours a quarter of a decade apart. Atoms within 0.35 Å of a plane are labelled.

The electron localisation function, ELF, is near 1 where electrons pair, 0.5 in a uniform gas, and near 0 between closed shells. It was found from the smooth valence orbitals on a grid of 30×54×80 points, so it is only qualitative near a nucleus, and means nothing inside the cores. These are its values along the same lines.

| Share | B–O | Sn–O | Pb–O |
| --- | --- | --- | --- |
| 0.25 | 0.46 | 0.03 | 0.16 |
| 0.30 | 0.66 | 0.09 | 0.15 |
| 0.35 | 0.79 | 0.17 | 0.23 |
| 0.40 | 0.85 | 0.22 | 0.31 |
| 0.45 | 0.88 | 0.23 | 0.29 |
| 0.50 | 0.88 | 0.26 | 0.23 |
| 0.55 | 0.88 | 0.39 | 0.28 |
| 0.60 | 0.86 | 0.62 | 0.49 |
| 0.65 | 0.82 | 0.78 | 0.72 |
| 0.70 | 0.76 | 0.84 | 0.83 |
| 0.75 | 0.65 | 0.83 | 0.84 |

| Pair | Mean ELF where the density is least |
| --- | --- |
| B–O | 0.75 |
| Sn–O | 0.27 |
| Pb–O | 0.15 |

Only the outer shell of B counts in this ELF, which raises it beside that element even where a bond is ionic. A high value there doesn't show covalent bonding.

Its maxima above 0.6 that lie over 0.45 Å from every nucleus mark bonding pairs, lone pairs, or the closed outer shell of an anion or a cation. One this close to a heavy atom can lie inside its core. In a void with almost no density the function is unreliable. Those over 0.5 Å beyond the nearest atom's covalent radius aren't listed. This is the highest beside each site.

| Nearest site | ELF | Fractional position | Distance (Å) | Next nearest | Its distance (Å) |
| --- | --- | --- | --- | --- | --- |
| O1 | 0.88 | 0.267 0.741 0.362 | 0.66 | B1 | 1.74 |
| B3 | 0.88 | 0.000 0.796 0.162 | 0.67 | O3 | 0.72 |
| O9 | 0.88 | 0.900 0.778 0.800 | 0.66 | B5 | 0.73 |
| O7 | 0.88 | 0.933 0.759 0.038 | 0.61 | B3 | 1.67 |
| O6 | 0.88 | 0.167 0.204 0.812 | 0.69 | B6 | 0.71 |
| O4 | 0.88 | 0.233 0.815 0.125 | 0.66 | B3 | 0.73 |
| O12 | 0.88 | 0.767 0.222 0.475 | 0.67 | B2 | 0.70 |
| B4 | 0.88 | 0.467 0.185 0.150 | 0.68 | O18 | 0.70 |
| O5 | 0.88 | 0.700 0.222 0.875 | 0.63 | B6 | 1.73 |
| O17 | 0.88 | 0.000 0.222 0.225 | 0.63 | B4 | 1.77 |
| O15 | 0.88 | 0.567 0.778 0.462 | 0.69 | B1 | 0.71 |
| O10 | 0.88 | 0.600 0.759 0.912 | 0.62 | B5 | 1.69 |
| O13 | 0.88 | 0.733 0.796 0.738 | 0.67 | B5 | 0.71 |
| O3 | 0.88 | 0.933 0.796 0.250 | 0.64 | B3 | 1.75 |
| O11 | 0.88 | 0.333 0.204 0.562 | 0.63 | B2 | 1.76 |
| O16 | 0.88 | 0.300 0.796 0.488 | 0.68 | B1 | 0.73 |
| O2 | 0.88 | 0.900 0.204 0.612 | 0.66 | B2 | 1.75 |
| O18 | 0.88 | 0.500 0.204 0.062 | 0.62 | B4 | 1.71 |
| B6 | 0.88 | 0.933 0.204 0.838 | 0.68 | O5 | 0.71 |
| O14 | 0.87 | 0.033 0.130 0.988 | 0.60 | B6 | 1.74 |
| O8 | 0.87 | 0.367 0.130 0.325 | 0.62 | B4 | 1.75 |
| Sn2 | 0.85 | 0.667 0.463 0.250 | 1.53 | O17 | 2.71 |
| Sn3 | 0.85 | 0.333 0.444 0.938 | 1.53 | Pb4 | 2.86 |
| Sn4 | 0.84 | 0.033 0.463 0.588 | 1.52 | O11 | 2.68 |
| Sn1 | 0.84 | 0.400 0.537 0.700 | 1.52 | Sn4 | 2.91 |

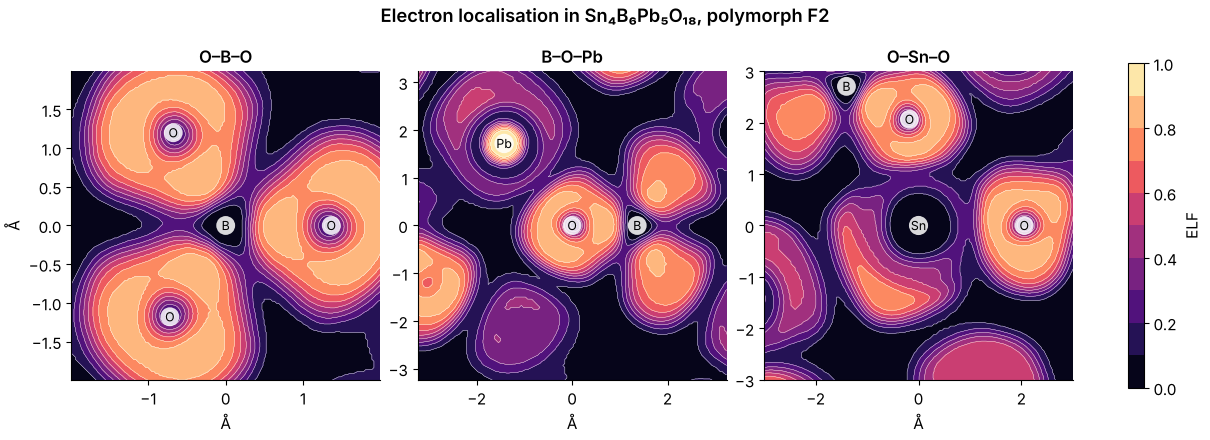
Ordering F2-6 (P1). The electron localisation function of the valence electrons in planes through O–B–O, B–O–Pb and O–Sn–O. Atoms within 0.35 Å of a plane are labelled, and values inside their cores mean nothing. Any specks or ragged edges where the density is low are numerical noise.

VASP averages an electron's electrostatic energy in the smooth density over a small sphere round each nucleus. Between atoms of one element, a lower energy tends to bind the core electrons more tightly. It isn't a core level, which also feels exchange and correlation, and the true shape of the atom's own shells inside its sphere. So calculated core levels can split by more or less. These are VASP's values in eV, with the atoms in order of atomic number.

```
 average (electrostatic) potential at core
       1 -31.2909       2 -31.1438       3 -31.3737       4 -31.0951       5 -31.3443
       6 -31.2876       7-121.3965       8-121.4416       9-121.5619      10-121.5367
      11-121.4737      12-121.4397      13-121.4256      14-121.3048      15-121.4561
      16-121.4896      17-121.3189      18-121.2252      19-121.4755      20-121.3711
      21-121.3983      22-121.4802      23-121.2547      24-121.2361      25 -82.9546
      26 -83.0280      27 -82.9913      28 -82.9699      29 -58.1027      30 -58.3177
      31 -58.0821      32 -58.3158      33 -57.9590
```

| Site | Energy at the core (eV) | Below the element's mean (eV) | Madelung potential of the Bader charges (V) | Of the nominal charges (V) |
| --- | --- | --- | --- | --- |
| Sn1 | -82.955 | -0.03 | -12.90 | -18.17 |
| Sn2 | -83.028 | +0.04 | -13.74 | -19.16 |
| Sn3 | -82.991 | +0.01 | -13.10 | -18.05 |
| Sn4 | -82.970 | -0.02 | -13.28 | -18.75 |
| B1 | -31.291 | +0.04 | -35.36 | -46.25 |
| B2 | -31.144 | -0.11 | -35.13 | -46.33 |
| B3 | -31.374 | +0.12 | -35.20 | -45.91 |
| B4 | -31.095 | -0.16 | -35.02 | -46.20 |
| B5 | -31.344 | +0.09 | -34.72 | -45.15 |
| B6 | -31.288 | +0.03 | -34.64 | -45.15 |
| Pb1 | -58.103 | -0.05 | -16.37 | -22.34 |
| Pb2 | -58.318 | +0.16 | -11.78 | -17.49 |
| Pb3 | -58.082 | -0.07 | -16.78 | -22.99 |
| Pb4 | -58.316 | +0.16 | -10.96 | -16.22 |
| Pb5 | -57.959 | -0.20 | -16.95 | -23.43 |
| O1 | -121.397 | -0.01 | +19.43 | +25.24 |
| O2 | -121.442 | +0.04 | +18.81 | +24.35 |
| O3 | -121.562 | +0.16 | +18.56 | +24.24 |
| O4 | -121.537 | +0.13 | +18.56 | +24.11 |
| O5 | -121.474 | +0.07 | +19.87 | +25.93 |
| O6 | -121.440 | +0.03 | +19.38 | +25.09 |
| O7 | -121.426 | +0.02 | +19.72 | +25.79 |
| O8 | -121.305 | -0.10 | +18.04 | +23.51 |
| O9 | -121.456 | +0.05 | +19.48 | +25.40 |
| O10 | -121.490 | +0.08 | +19.57 | +25.65 |
| O11 | -121.319 | -0.09 | +18.45 | +24.20 |
| O12 | -121.225 | -0.18 | +18.93 | +24.70 |
| O13 | -121.475 | +0.07 | +19.39 | +25.18 |
| O14 | -121.371 | -0.03 | +18.74 | +24.81 |
| O15 | -121.398 | -0.01 | +18.73 | +24.13 |
| O16 | -121.480 | +0.08 | +18.61 | +24.12 |
| O17 | -121.255 | -0.15 | +18.91 | +24.97 |
| O18 | -121.236 | -0.17 | +18.86 | +24.75 |

The Madelung potentials are Ewald sums over point charges at the other nuclei. A higher one binds electrons more tightly, but it leaves out the atom's own charge and the shapes of its neighbours, so it need not follow small shifts. Their energy, E = ½ Σ qV, is -17.96 eV per atom with the Bader charges and -31.37 with the nominal ones.

### Ordering F2-1 (P1)

The cell has 33 atoms, and these vectors in Å, which fix the axes x, y and z and all fractional coordinates: a₁ = (5.0458, -0.0072, -0.0024); a₂ = (2.4203, 8.1010, 0.0398); a₃ = (2.4403, 2.3139, 12.8517). The density is that of r²SCAN+rVV10 in VASP at 600 eV, on a 4×2×2 mesh of k-points, and is tabulated on a grid of 80×128×192 points.

```
       N       E                     dE             d eps       ncg     rms          rms(c)
DAV:   1    -0.586442402420E+03   -0.58644E+03   -0.67729E+00  6848   0.314E+01    0.236E+00
DAV:   2    -0.586495226466E+03   -0.52824E-01   -0.81192E-01  7728   0.840E+00    0.129E+00
DAV:   3    -0.586512392247E+03   -0.17166E-01   -0.16216E-01  7728   0.536E+00    0.471E-01
DAV:   4    -0.586517020288E+03   -0.46280E-02   -0.34786E-02  7728   0.178E+00    0.383E-01
DAV:   5    -0.586517704195E+03   -0.68391E-03   -0.67296E-03  7728   0.776E-01    0.233E-01
DAV:   6    -0.586517393952E+03    0.31024E-03   -0.35432E-03  7424   0.777E-01    0.483E-02
DAV:   7    -0.586517398417E+03   -0.44645E-05   -0.70345E-04  7376   0.291E-01    0.197E-02
DAV:   8    -0.586517322872E+03    0.75545E-04   -0.17757E-04  4928   0.119E-01    0.131E-02
DAV:   9    -0.586517295199E+03    0.27673E-04   -0.55021E-05  4224   0.862E-02    0.284E-03
DAV:  10    -0.586517281761E+03    0.13438E-04   -0.16594E-05  3456   0.643E-02    0.177E-03
DAV:  11    -0.586517281964E+03   -0.20304E-06   -0.63171E-06  3144   0.504E-02
   1 F= -.58651728E+03 E0= -.58651728E+03  d E =-.388370E-55
```

This is critic2's table, with the atoms in order of atomic number. Volumes are in bohr³, each of 0.14818 Å³. The last column has the valence electrons in each basin, and the columns cp, ncp and mult, which label the sites, aren't used. Nor are Pop and Lap, the sums of the whole density and its Laplacian, which the cusps spoil.

```
* Integrated atomic properties
# Integrable properties 1 to 4
# Id   cp   ncp   Name  Z   mult     Volume            Pop             Lap          electrons
  1    1    1      B    5   --   1.25146544E+01  2.62859537E+00  2.25494200E-01  6.36046302E-01
  2    2    2      B    5   --   1.27305121E+01  2.62262118E+00  2.46797636E-01  6.26078266E-01
  3    3    3      B    5   --   1.27047506E+01  2.62485829E+00  1.51147955E-01  6.32235357E-01
  4    4    4      B    5   --   1.27491106E+01  2.62539187E+00  1.56757812E-01  6.31283489E-01
  5    5    5      B    5   --   1.30062396E+01  2.63174273E+00  2.22844002E-01  6.32830499E-01
  6    6    6      B    5   --   1.25024476E+01  2.62272148E+00  1.18658276E-01  6.25138635E-01
  7    7    7      O    8   --   1.10754129E+02  9.48502758E+00 -6.67137216E-01  7.47740771E+00
  8    8    8      O    8   --   1.08725457E+02  9.49697762E+00 -7.52634752E-02  7.50405050E+00
  9    9    9      O    8   --   1.06257280E+02  9.44274782E+00  1.10104548E-01  7.46385732E+00
  10   10   10     O    8   --   1.08028830E+02  9.48039806E+00  1.61193249E+00  7.47624877E+00
  11   11   11     O    8   --   1.08631257E+02  9.46508903E+00  1.55667464E-01  7.49399677E+00
  12   12   12     O    8   --   1.14987546E+02  9.49496805E+00  2.62778885E-01  7.51817628E+00
  13   13   13     O    8   --   1.10213927E+02  9.54126824E+00 -4.44889778E-01  7.50194056E+00
  14   14   14     O    8   --   1.04572863E+02  9.46698248E+00  1.09485822E+00  7.48481068E+00
  15   15   15     O    8   --   1.09535524E+02  9.51351377E+00 -1.79219613E-01  7.50752884E+00
  16   16   16     O    8   --   1.07316895E+02  9.47167387E+00  4.53427494E-02  7.49175252E+00
  17   17   17     O    8   --   1.06471668E+02  9.45296851E+00  2.71780741E+00  7.48471900E+00
  18   18   18     O    8   --   1.11367513E+02  9.51400202E+00  7.69117616E-02  7.50617684E+00
  19   19   19     O    8   --   1.09917183E+02  9.46655415E+00 -6.70375170E-01  7.47970808E+00
  20   20   20     O    8   --   1.08503361E+02  9.47051472E+00 -3.74584188E+00  7.49540740E+00
  21   21   21     O    8   --   1.05667533E+02  9.49848808E+00 -1.35559611E-01  7.46954842E+00
  22   22   22     O    8   --   1.04200194E+02  9.50675744E+00 -9.25459439E-02  7.45003811E+00
  23   23   23     O    8   --   1.14847589E+02  9.51948042E+00 -1.55335205E+00  7.51842166E+00
  24   24   24     O    8   --   1.07469392E+02  9.55604914E+00  1.00229575E-01  7.50523723E+00
  25   25   25     Sn   50  --   1.77323550E+02  4.67751444E+01 -3.01987323E-01  1.26184461E+01
  26   26   26     Sn   50  --   1.77790991E+02  4.77857495E+01 -9.99890466E-01  1.26171830E+01
  27   27   27     Sn   50  --   1.77007926E+02  4.70605867E+01  1.84254805E-01  1.26289967E+01
  28   28   28     Sn   50  --   1.75549891E+02  6.39165467E+01  2.95026631E+00  1.26241492E+01
  29   29   29     Pb   82  --   1.86325889E+02  7.99927138E+01  2.16278876E+00  1.47070992E+01
  30   30   30     Pb   82  --   1.46068014E+02  7.92745203E+01 -1.11394759E+00  1.44901431E+01
  31   31   31     Pb   82  --   1.43198074E+02  7.59088222E+01 -5.91929406E-02  1.45002116E+01
  32   32   32     Pb   82  --   1.85316452E+02  8.14663480E+01 -1.85857931E+00  1.46993027E+01
  33   33   33     Pb   82  --   1.41438072E+02  7.75090266E+01 -6.96860501E-01  1.45018298E+01
------------------------------------------------------------------------------------------------
  Sum                            3.54369471E+03  7.86288850E+02 -8.52207194E-13  2.62000001E+02
```

critic2 took 6.9 s, reading the grids included, with 16 threads (Intel(R) Xeon(R) Processor @ 2.80GHz).

The basins hold 262.000 of the cell's 262 valence electrons, and fill 525.12 of its 525.12 Å³. An atom's charge is the valence count that the calculation gives it, less the electrons N in its basin. Its radius is that of a sphere of the basin's volume.

| Site | Atoms | Fractional position | Valence | N | Charge (e) | Volume (Å³) | Radius (Å) |
| --- | --- | --- | --- | --- | --- | --- | --- |
| Sn1 | 1 | 0.619 0.646 0.283 | 14 | 12.618 | +1.382 | 26.28 | 1.84 |
| Sn2 | 1 | 0.898 0.675 0.609 | 14 | 12.617 | +1.383 | 26.35 | 1.85 |
| Sn3 | 1 | 0.825 0.362 0.085 | 14 | 12.629 | +1.371 | 26.23 | 1.84 |
| Sn4 | 1 | 0.251 0.655 0.948 | 14 | 12.624 | +1.376 | 26.01 | 1.84 |
| B1 | 1 | 0.700 0.195 0.544 | 3 | 0.636 | +2.364 | 1.85 | 0.76 |
| B2 | 1 | 0.389 0.807 0.479 | 3 | 0.626 | +2.374 | 1.89 | 0.77 |
| B3 | 1 | 0.012 0.212 0.877 | 3 | 0.632 | +2.368 | 1.88 | 0.77 |
| B4 | 1 | 0.762 0.808 0.812 | 3 | 0.631 | +2.369 | 1.89 | 0.77 |
| B5 | 1 | 0.327 0.212 0.209 | 3 | 0.633 | +2.367 | 1.93 | 0.77 |
| B6 | 1 | 0.096 0.783 0.150 | 3 | 0.625 | +2.375 | 1.85 | 0.76 |
| Pb1 | 1 | 0.486 0.376 0.752 | 16 | 14.707 | +1.293 | 27.61 | 1.87 |
| Pb2 | 1 | 0.551 0.011 0.014 | 16 | 14.490 | +1.510 | 21.65 | 1.73 |
| Pb3 | 1 | 0.891 0.008 0.336 | 16 | 14.500 | +1.500 | 21.22 | 1.72 |
| Pb4 | 1 | 0.198 0.352 0.429 | 16 | 14.699 | +1.301 | 27.46 | 1.87 |
| Pb5 | 1 | 0.220 0.014 0.689 | 16 | 14.502 | +1.498 | 20.96 | 1.71 |
| O1 | 1 | 0.499 0.239 0.625 | 6 | 7.477 | -1.477 | 16.41 | 1.58 |
| O2 | 1 | 0.542 0.820 0.382 | 6 | 7.504 | -1.504 | 16.11 | 1.57 |
| O3 | 1 | 0.900 0.217 0.789 | 6 | 7.464 | -1.464 | 15.75 | 1.55 |
| O4 | 1 | 0.296 0.186 0.871 | 6 | 7.476 | -1.476 | 16.01 | 1.56 |
| O5 | 1 | 0.814 0.794 0.164 | 6 | 7.494 | -1.494 | 16.10 | 1.57 |
| O6 | 1 | 0.230 0.752 0.236 | 6 | 7.518 | -1.518 | 17.04 | 1.60 |
| O7 | 1 | 0.838 0.228 0.969 | 6 | 7.502 | -1.502 | 16.33 | 1.57 |
| O8 | 1 | 0.869 0.841 0.707 | 6 | 7.485 | -1.485 | 15.50 | 1.55 |
| O9 | 1 | 0.605 0.209 0.192 | 6 | 7.508 | -1.508 | 16.23 | 1.57 |
| O10 | 1 | 0.200 0.198 0.128 | 6 | 7.492 | -1.492 | 15.90 | 1.56 |
| O11 | 1 | 0.111 0.809 0.487 | 6 | 7.485 | -1.485 | 15.78 | 1.56 |
| O12 | 1 | 0.505 0.795 0.567 | 6 | 7.506 | -1.506 | 16.50 | 1.58 |
| O13 | 1 | 0.177 0.217 0.305 | 6 | 7.480 | -1.480 | 16.29 | 1.57 |
| O14 | 1 | 0.231 0.811 0.050 | 6 | 7.495 | -1.495 | 16.08 | 1.57 |
| O15 | 1 | 0.978 0.179 0.546 | 6 | 7.470 | -1.470 | 15.66 | 1.55 |
| O16 | 1 | 0.610 0.171 0.458 | 6 | 7.450 | -1.450 | 15.44 | 1.54 |
| O17 | 1 | 0.514 0.767 0.835 | 6 | 7.518 | -1.518 | 17.02 | 1.60 |
| O18 | 1 | 0.904 0.827 0.886 | 6 | 7.505 | -1.505 | 15.93 | 1.56 |

For an error bar the charges were found again in r²SCAN with lighter settings: 500 eV, a 3×2×1 mesh, a grid of 60×100×160 points and no rVV10.

```
* Integrated atomic properties
# Integrable properties 1 to 4
# Id   cp   ncp   Name  Z   mult     Volume            Pop             Lap          electrons
  1    1    1      B    5   --   1.29016293E+01  2.64682075E+00  1.97801862E-02  6.53179524E-01
  2    2    2      B    5   --   1.33101664E+01  2.62863554E+00  2.04587654E-01  6.46473597E-01
  3    3    3      B    5   --   1.32084148E+01  2.64110170E+00  1.15981317E-01  6.51787655E-01
  4    4    4      B    5   --   1.32587957E+01  2.64757438E+00 -5.63223242E-02  6.50907011E-01
  5    5    5      B    5   --   1.35111450E+01  2.63390761E+00  2.51738483E-01  6.52081177E-01
  6    6    6      B    5   --   1.30783163E+01  2.64829477E+00  2.99466185E-02  6.46012442E-01
  7    7    7      O    8   --   1.10803955E+02  9.77310413E+00 -2.95081881E-01  7.47330531E+00
  8    8    8      O    8   --   1.08730690E+02  9.50633272E+00  1.01515283E+00  7.49868073E+00
  9    9    9      O    8   --   1.05972131E+02  9.47252153E+00  3.13332877E-01  7.45816715E+00
  10   10   10     O    8   --   1.07750998E+02  9.40726054E+00 -2.96633915E-01  7.46918094E+00
  11   11   11     O    8   --   1.08426338E+02  9.45690729E+00  4.73306150E-01  7.48661133E+00
  12   12   12     O    8   --   1.14670837E+02  9.55487548E+00  6.07082533E-01  7.51104138E+00
  13   13   13     O    8   --   1.10281976E+02  9.56476167E+00  9.35916604E-01  7.49786683E+00
  14   14   14     O    8   --   1.04563962E+02  9.54713967E+00  1.50777132E-01  7.47970975E+00
  15   15   15     O    8   --   1.09198193E+02  9.51829308E+00 -4.70328731E-01  7.50030615E+00
  16   16   16     O    8   --   1.07103201E+02  9.47659752E+00  8.18601102E-03  7.48646520E+00
  17   17   17     O    8   --   1.06244288E+02  9.52165982E+00 -5.73619924E-01  7.47772646E+00
  18   18   18     O    8   --   1.11116162E+02  9.42741446E+00  1.27260984E-01  7.49995995E+00
  19   19   19     O    8   --   1.09980470E+02  9.42255709E+00 -2.54003815E-01  7.47431201E+00
  20   20   20     O    8   --   1.08550006E+02  9.76451788E+00  3.42573316E+00  7.49057854E+00
  21   21   21     O    8   --   1.05327545E+02  9.46810405E+00  4.29699609E-01  7.46325695E+00
  22   22   22     O    8   --   1.04075235E+02  9.42505942E+00 -3.64470540E-01  7.44616100E+00
  23   23   23     O    8   --   1.14564022E+02  9.44647001E+00  3.27570160E-01  7.51128479E+00
  24   24   24     O    8   --   1.07195201E+02  9.48124738E+00 -1.02959540E-01  7.49896641E+00
  25   25   25     Sn   50  --   1.77187969E+02  4.68088944E+01 -6.68538875E-01  1.26183849E+01
  26   26   26     Sn   50  --   1.77692508E+02  4.60366940E+01 -5.90719765E-01  1.26169843E+01
  27   27   27     Sn   50  --   1.77065372E+02  4.58815428E+01 -4.50895244E-01  1.26292209E+01
  28   28   28     Sn   50  --   1.75636594E+02  4.63354208E+01 -9.07712383E-01  1.26245785E+01
  29   29   29     Pb   82  --   1.86385380E+02  7.59779339E+01 -8.01681347E-03  1.47052541E+01
  30   30   30     Pb   82  --   1.45967260E+02  8.13813609E+01 -3.90411401E+00  1.44871929E+01
  31   31   31     Pb   82  --   1.43115795E+02  7.44785198E+01 -2.37615502E-01  1.44973825E+01
  32   32   32     Pb   82  --   1.85426518E+02  7.72455150E+01  9.40866756E-01  1.46977589E+01
  33   33   33     Pb   82  --   1.41393641E+02  7.37628910E+01 -1.95885806E-01  1.44992264E+01
------------------------------------------------------------------------------------------------
  Sum                            3.54369471E+03  7.54989931E+02  5.41502954E-12  2.62000005E+02
```

critic2 took 3.0 s, reading the grids included, with 16 threads (AMD EPYC).

Then they were found with those settings in the hybrid HSE06.

```
       N       E                     dE             d eps       ncg     rms          rms(c)
DAV:   1    -0.271249468688E+03   -0.27125E+03   -0.14608E+01  1948   0.436E+01    0.298E+00
DAV:   2    -0.271329401887E+03   -0.79933E-01   -0.21285E+00  2304   0.157E+01    0.247E+00
DAV:   3    -0.271217611307E+03    0.11179E+00   -0.22245E-01  1928   0.578E+00    0.162E+00
DAV:   4    -0.271178012794E+03    0.39599E-01   -0.10981E-01  1976   0.382E+00    0.106E+00
DAV:   5    -0.271164770113E+03    0.13243E-01   -0.44926E-02  1804   0.200E+00    0.712E-01
DAV:   6    -0.271159292436E+03    0.54777E-02   -0.11538E-02  1368   0.136E+00    0.483E-01
DAV:   7    -0.271157306585E+03    0.19859E-02   -0.66434E-03  1212   0.794E-01    0.334E-01
DAV:   8    -0.271156527405E+03    0.77918E-03   -0.25275E-03   960   0.626E-01    0.237E-01
DAV:   9    -0.271156162149E+03    0.36526E-03   -0.10021E-03   748   0.552E-01    0.171E-01
DAV:  10    -0.271156020694E+03    0.14146E-03   -0.86484E-04   716   0.509E-01    0.129E-01
DAV:  11    -0.271155989015E+03    0.31679E-04   -0.84893E-04   684   0.528E-01    0.934E-02
DAV:  12    -0.271156010989E+03   -0.21975E-04   -0.73779E-04   672   0.478E-01    0.712E-02
DAV:  13    -0.271156059176E+03   -0.48186E-04   -0.71356E-04   660   0.494E-01    0.510E-02
DAV:  14    -0.271156112176E+03   -0.53000E-04   -0.59487E-04   648   0.423E-01
   1 F= -.27115611E+03 E0= -.27115611E+03  d E =-.186357E-35
```

```
* Integrated atomic properties
# Integrable properties 1 to 4
# Id   cp   ncp   Name  Z   mult     Volume            Pop             Lap          electrons
  1    1    1      B    5   --   1.31372852E+01  2.66260377E+00  2.27823579E-02  6.68821415E-01
  2    2    2      B    5   --   1.35589331E+01  2.64433370E+00  2.01568450E-01  6.62072807E-01
  3    3    3      B    5   --   1.34497374E+01  2.65681862E+00  1.11426088E-01  6.67391933E-01
  4    4    4      B    5   --   1.35030080E+01  2.66343593E+00 -6.15572869E-02  6.66671274E-01
  5    5    5      B    5   --   1.37548107E+01  2.64957349E+00  2.53322494E-01  6.67645284E-01
  6    6    6      B    5   --   1.33296561E+01  2.66419829E+00  2.43163202E-02  6.61821489E-01
  7    7    7      O    8   --   1.11612406E+02  9.78489800E+00 -3.05290908E-01  7.48491608E+00
  8    8    8      O    8   --   1.09125040E+02  9.51244403E+00  1.14186058E+00  7.50470559E+00
  9    9    9      O    8   --   1.06656023E+02  9.48360470E+00  2.82677038E-01  7.46899328E+00
  10   10   10     O    8   --   1.08523633E+02  9.41878513E+00 -1.80360432E-01  7.48042629E+00
  11   11   11     O    8   --   1.08851786E+02  9.46390129E+00  4.66873987E-01  7.49351495E+00
  12   12   12     O    8   --   1.15040916E+02  9.56069729E+00  6.70616052E-01  7.51685584E+00
  13   13   13     O    8   --   1.10652262E+02  9.57094943E+00  1.18123809E+00  7.50395004E+00
  14   14   14     O    8   --   1.04997398E+02  9.55421279E+00  1.22201751E-01  7.48656445E+00
  15   15   15     O    8   --   1.09605799E+02  9.52477886E+00 -3.69184859E-01  7.50667184E+00
  16   16   16     O    8   --   1.07566842E+02  9.48417741E+00 -4.70295917E-02  7.49393092E+00
  17   17   17     O    8   --   1.06575127E+02  9.52770892E+00 -5.64465750E-01  7.48359053E+00
  18   18   18     O    8   --   1.11482149E+02  9.43326378E+00  1.87788372E-01  7.50561319E+00
  19   19   19     O    8   --   1.10631968E+02  9.43284060E+00 -5.22349940E-01  7.48433308E+00
  20   20   20     O    8   --   1.08935770E+02  9.77017792E+00  2.73601923E+00  7.49630991E+00
  21   21   21     O    8   --   1.05940836E+02  9.47757722E+00  4.85171080E-01  7.47238903E+00
  22   22   22     O    8   --   1.04749912E+02  9.43619995E+00 -4.69179651E-01  7.45695978E+00
  23   23   23     O    8   --   1.14910108E+02  9.45242484E+00  2.53063878E-01  7.51713376E+00
  24   24   24     O    8   --   1.07607323E+02  9.48811785E+00 -1.23808498E-01  7.50573467E+00
  25   25   25     Sn   50  --   1.77214467E+02  4.67960991E+01 -7.32100378E-01  1.26058099E+01
  26   26   26     Sn   50  --   1.77780493E+02  4.60241389E+01 -7.08763536E-01  1.26045522E+01
  27   27   27     Sn   50  --   1.76969544E+02  4.58677545E+01 -4.31607457E-01  1.26161033E+01
  28   28   28     Sn   50  --   1.75598519E+02  4.63226673E+01 -9.21507692E-01  1.26123701E+01
  29   29   29     Pb   82  --   1.84599378E+02  7.59453380E+01  6.49238693E-02  1.46730088E+01
  30   30   30     Pb   82  --   1.43557615E+02  8.13402231E+01 -3.41330042E+00  1.44467344E+01
  31   31   31     Pb   82  --   1.40840107E+02  7.44391499E+01 -3.06060043E-01  1.44581798E+01
  32   32   32     Pb   82  --   1.83763718E+02  7.72136901E+01  1.17678405E+00  1.46662994E+01
  33   33   33     Pb   82  --   1.39172144E+02  7.37237576E+01 -2.26067234E-01  1.44599301E+01
------------------------------------------------------------------------------------------------
  Sum                            3.54369471E+03  7.54990542E+02 -6.45580811E-12  2.62000005E+02
```

The error bar is the root of the sum of the squares of the two changes in each element's mean. It covers the settings and the choice between these two functionals, and not the choice of how to divide space.

| Element | First run (e) | Lighter settings (e) | HSE06 (e) | ± |
| --- | --- | --- | --- | --- |
| Sn | +1.378 | +1.378 | +1.390 | 0.013 |
| B | +2.369 | +2.350 | +2.334 | 0.025 |
| Pb | +1.420 | +1.423 | +1.459 | 0.037 |
| O | -1.490 | -1.485 | -1.492 | 0.010 |

Hirshfeld's rule divides space otherwise. It shares the density at each point among the atoms in proportion to their free, neutral densities, and usually gives smaller charges. Here it was applied to the smooth valence density of the first run.

```
* Integrated atomic properties
# Integrable properties 1 to 4
# Id   cp   ncp   Name  Z   mult     Volume            Pop             Lap          electrons
  1    1    1      B    5   --   7.93831185E+01  4.79594913E+00  4.05773137E+00  2.82285968E+00
  2    2    2      B    5   --   8.15388806E+01  4.78058872E+00  4.02461530E+00  2.80388810E+00
  3    3    3      B    5   --   8.02597894E+01  4.79276271E+00  4.02227484E+00  2.81968698E+00
  4    4    4      B    5   --   8.07654675E+01  4.78581335E+00  4.01299769E+00  2.81161574E+00
  5    5    5      B    5   --   8.15138445E+01  4.79512607E+00  3.99655891E+00  2.81597659E+00
  6    6    6      B    5   --   8.15446476E+01  4.78884451E+00  3.99995139E+00  2.81118472E+00
  7    7    7      O    8   --   6.08967600E+01  8.33624197E+00 -2.62231750E+00  6.31878245E+00
  8    8    8      O    8   --   5.94849173E+01  8.30535894E+00 -2.70168142E+00  6.30281977E+00
  9    9    9      O    8   --   5.97089452E+01  8.29694815E+00 -2.61875346E+00  6.30775653E+00
  10   10   10     O    8   --   6.01079731E+01  8.32720339E+00 -2.63103814E+00  6.31330010E+00
  11   11   11     O    8   --   6.00432347E+01  8.28128323E+00 -2.67596017E+00  6.30052660E+00
  12   12   12     O    8   --   6.14032877E+01  8.29594786E+00 -2.67604190E+00  6.30901444E+00
  13   13   13     O    8   --   5.97034761E+01  8.35006834E+00 -2.71905450E+00  6.30086536E+00
  14   14   14     O    8   --   5.81460510E+01  8.28386219E+00 -2.70679836E+00  6.29221743E+00
  15   15   15     O    8   --   5.93749312E+01  8.31897412E+00 -2.71494959E+00  6.30308846E+00
  16   16   16     O    8   --   5.90989878E+01  8.28789711E+00 -2.70576728E+00  6.29852251E+00
  17   17   17     O    8   --   5.90079642E+01  8.27115897E+00 -2.69570271E+00  6.29306499E+00
  18   18   18     O    8   --   6.02314888E+01  8.32007691E+00 -2.69347354E+00  6.30230883E+00
  19   19   19     O    8   --   6.09343735E+01  8.31326379E+00 -2.60731184E+00  6.31617282E+00
  20   20   20     O    8   --   5.97507658E+01  8.28357911E+00 -2.68922256E+00  6.29876709E+00
  21   21   21     O    8   --   5.92687590E+01  8.34711531E+00 -2.64461566E+00  6.30785562E+00
  22   22   22     O    8   --   5.91203771E+01  8.36851224E+00 -2.63647631E+00  6.30165258E+00
  23   23   23     O    8   --   6.12821765E+01  8.32197112E+00 -2.67731457E+00  6.31069920E+00
  24   24   24     O    8   --   5.92689580E+01  8.36452442E+00 -2.70428766E+00  6.30408721E+00
  25   25   25     Sn   50  --   2.23792035E+02  4.77456855E+01  2.71238793E+00  1.35963773E+01
  26   26   26     Sn   50  --   2.21903933E+02  4.87466220E+01  2.72277629E+00  1.35854001E+01
  27   27   27     Sn   50  --   2.24129589E+02  4.80229705E+01  2.64805076E+00  1.35986552E+01
  28   28   28     Sn   50  --   2.23058372E+02  6.48845431E+01  2.64121789E+00  1.35995844E+01
  29   29   29     Pb   82  --   2.39449450E+02  8.07981659E+01  2.25604581E+00  1.55199122E+01
  30   30   30     Pb   82  --   2.08456961E+02  8.01679120E+01  2.88258874E+00  1.53882817E+01
  31   31   31     Pb   82  --   2.03376570E+02  7.68147919E+01  2.92701665E+00  1.54114894E+01
  32   32   32     Pb   82  --   2.37770115E+02  8.22764685E+01  2.27809855E+00  1.55168847E+01
  33   33   33     Pb   82  --   1.99918512E+02  7.84186191E+01  2.93845504E+00  1.54167017E+01
------------------------------------------------------------------------------------------------
  Sum                            3.54369471E+03  7.86288850E+02  1.45424561E-10  2.62000001E+02
```

critic2 took 15.4 s, reading the grids included, with 16 threads (Intel(R) Xeon(R) Processor @ 2.80GHz).

| Element | Valence | Mean N | Hirshfeld charge (e) | Bader charge (e) |
| --- | --- | --- | --- | --- |
| Sn | 14 | 13.595 | +0.405 | +1.378 |
| B | 3 | 2.814 | +0.186 | +2.369 |
| Pb | 16 | 15.451 | +0.549 | +1.420 |
| O | 6 | 6.305 | -0.305 | -1.490 |

The nominal charges are oxidation states that were assumed with the composition, and not calculated, so they need not be this structure's. Against them the mean Bader charges are Sn +1.38 for +2 (69%), B +2.37 for +3 (79%), Pb +1.42 for +2 (71%) and O -1.49 for -2 (75%).

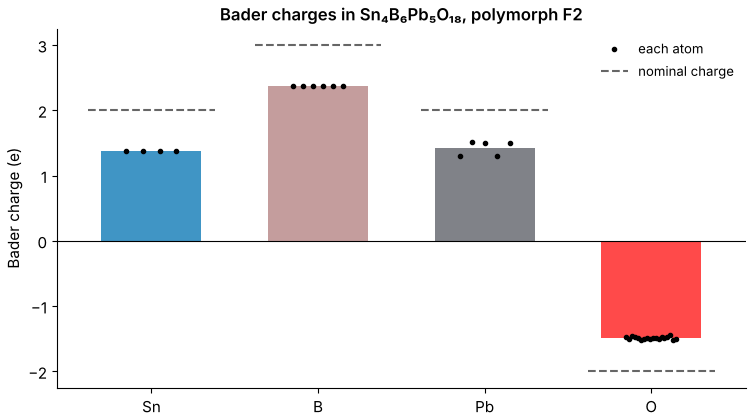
Ordering F2-1 (P1). The Bader charge of each atom (dots) and each element's mean (bars), with the assumed nominal charges (dashed).

Neighbours are pairs with no third atom in the sphere that they span, and within 1.2 times either atom's nearest distance, with each distance scaled by the two covalent radii. A contact with under a fifth of the density of the densest one between the same elements is left out, as is one whose line dips twice. Along each pair's straight line the density of all electrons was interpolated, and its least value found. That lies close to the bond critical point of an unbent bond. It is low where closed shells touch, and higher where electrons are shared. Its place divides the distance into two radii.

| Pair | Distance (Å) | In the cell | Least density (e/Å³) | First radius (Å) | Second radius (Å) |
| --- | --- | --- | --- | --- | --- |
| B4–O17 | 1.361 | 1 | 1.430 | 0.45 | 0.91 |
| B5–O13 | 1.363 | 1 | 1.448 | 0.45 | 0.91 |
| B6–O6 | 1.363 | 1 | 1.431 | 0.45 | 0.91 |
| B2–O12 | 1.370 | 1 | 1.410 | 0.45 | 0.92 |
| B1–O1 | 1.372 | 1 | 1.410 | 0.45 | 0.92 |
| B1–O15 | 1.373 | 1 | 1.413 | 0.45 | 0.92 |
| B3–O3 | 1.374 | 1 | 1.405 | 0.45 | 0.92 |
| B5–O9 | 1.374 | 1 | 1.395 | 0.45 | 0.92 |
| B3–O4 | 1.376 | 1 | 1.409 | 0.45 | 0.92 |
| B4–O18 | 1.376 | 1 | 1.401 | 0.45 | 0.92 |
| B2–O2 | 1.377 | 1 | 1.398 | 0.45 | 0.92 |
| B3–O7 | 1.377 | 1 | 1.383 | 0.45 | 0.92 |
| B6–O5 | 1.380 | 1 | 1.382 | 0.46 | 0.92 |
| B1–O16 | 1.383 | 1 | 1.374 | 0.46 | 0.93 |
| B6–O14 | 1.383 | 1 | 1.376 | 0.46 | 0.93 |
| B2–O11 | 1.384 | 1 | 1.365 | 0.46 | 0.93 |
| B4–O8 | 1.390 | 1 | 1.353 | 0.46 | 0.93 |
| B5–O10 | 1.390 | 1 | 1.351 | 0.46 | 0.93 |
| Sn1–O6 | 2.059 | 1 | 0.652 | 1.05 | 1.01 |
| Sn4–O17 | 2.060 | 1 | 0.645 | 1.05 | 1.01 |
| Sn1–O5 | 2.070 | 1 | 0.652 | 1.06 | 1.01 |
| Sn2–O12 | 2.071 | 1 | 0.642 | 1.06 | 1.01 |
| Sn2–O11 | 2.072 | 1 | 0.646 | 1.06 | 1.02 |
| Sn4–O14 | 2.074 | 1 | 0.639 | 1.06 | 1.02 |
| Sn3–O7 | 2.079 | 1 | 0.629 | 1.06 | 1.02 |
| Sn3–O9 | 2.081 | 1 | 0.623 | 1.06 | 1.02 |
| Sn2–O8 | 2.083 | 1 | 0.631 | 1.06 | 1.02 |
| Sn3–O10 | 2.095 | 1 | 0.611 | 1.07 | 1.03 |
| Sn4–O18 | 2.097 | 1 | 0.599 | 1.07 | 1.03 |
| Sn1–O2 | 2.098 | 1 | 0.604 | 1.07 | 1.03 |
| Pb1–O3 | 2.215 | 1 | 0.549 | 1.17 | 1.04 |
| Pb1–O1 | 2.231 | 1 | 0.528 | 1.18 | 1.05 |
| Pb4–O13 | 2.233 | 1 | 0.522 | 1.18 | 1.05 |
| Pb4–O16 | 2.244 | 1 | 0.521 | 1.19 | 1.05 |
| Pb4–O15 | 2.251 | 1 | 0.502 | 1.19 | 1.06 |
| Pb1–O4 | 2.276 | 1 | 0.478 | 1.21 | 1.07 |
| Pb3–O16 | 2.366 | 1 | 0.391 | 1.25 | 1.11 |
| Pb5–O15 | 2.397 | 1 | 0.363 | 1.27 | 1.13 |
| Pb5–O3 | 2.445 | 1 | 0.332 | 1.30 | 1.15 |
| Pb2–O4 | 2.462 | 1 | 0.320 | 1.30 | 1.16 |
| Pb3–O13 | 2.510 | 1 | 0.291 | 1.33 | 1.18 |
| Pb3–O11 | 2.522 | 1 | 0.281 | 1.34 | 1.19 |
| Pb2–O10 | 2.535 | 1 | 0.276 | 1.34 | 1.19 |
| Pb5–O8 | 2.546 | 1 | 0.270 | 1.35 | 1.20 |
| Pb2–O7 | 2.560 | 1 | 0.261 | 1.36 | 1.20 |
| Pb2–O14 | 2.565 | 1 | 0.257 | 1.36 | 1.21 |
| Pb5–O1 | 2.581 | 1 | 0.250 | 1.37 | 1.21 |
| Pb3–O2 | 2.597 | 1 | 0.241 | 1.38 | 1.22 |
| Pb3–O9 | 2.603 | 1 | 0.239 | 1.38 | 1.22 |
| Pb2–O18 | 2.646 | 1 | 0.221 | 1.40 | 1.24 |
| Pb2–O5 | 2.647 | 1 | 0.221 | 1.40 | 1.24 |
| Pb5–O12 | 2.663 | 1 | 0.211 | 1.41 | 1.25 |
| Pb3–O6 | 2.778 | 1 | 0.172 | 1.50 | 1.28 |
| Pb5–O17 | 2.795 | 1 | 0.168 | 1.51 | 1.29 |

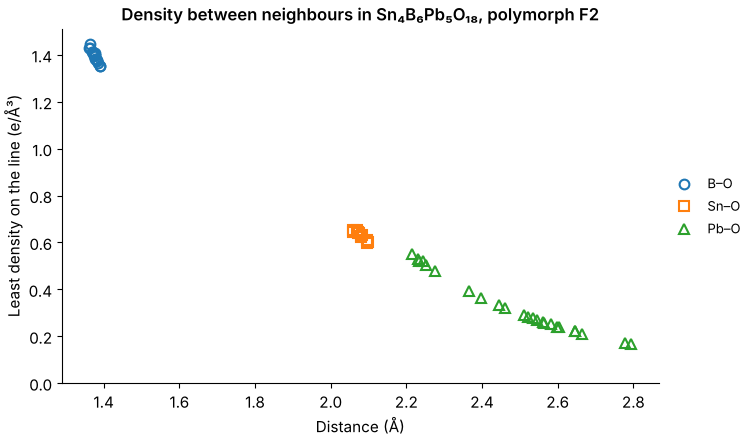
Ordering F2-1 (P1). The least electron density on the straight line between each pair of neighbours, against their distance.

This is the density in e/Å³ along the densest contact of each pair of elements, against the share of the way from the first atom to the second.

| Share | B–O, 1.36 Å | Sn–O, 2.07 Å | Pb–O, 2.21 Å |
| --- | --- | --- | --- |
| 0.15 | 12.2 | 32.1 | 48.8 |
| 0.20 | 4.31 | 20.9 | 19.8 |
| 0.25 | 2.07 | 11.2 | 10.1 |
| 0.30 | 1.51 | 5.21 | 4.87 |
| 0.35 | 1.46 | 2.42 | 2.38 |
| 0.40 | 1.6 | 1.25 | 1.25 |
| 0.45 | 1.84 | 0.786 | 0.761 |
| 0.50 | 2.16 | 0.655 | 0.574 |
| 0.55 | 2.57 | 0.7 | 0.56 |
| 0.60 | 3.11 | 0.887 | 0.681 |
| 0.65 | 3.82 | 1.26 | 0.974 |
| 0.70 | 4.7 | 1.88 | 1.52 |
| 0.75 | 5.72 | 2.87 | 2.43 |
| 0.80 | 7.08 | 4.33 | 3.87 |
| 0.85 | 11.6 | 6.2 | 5.83 |

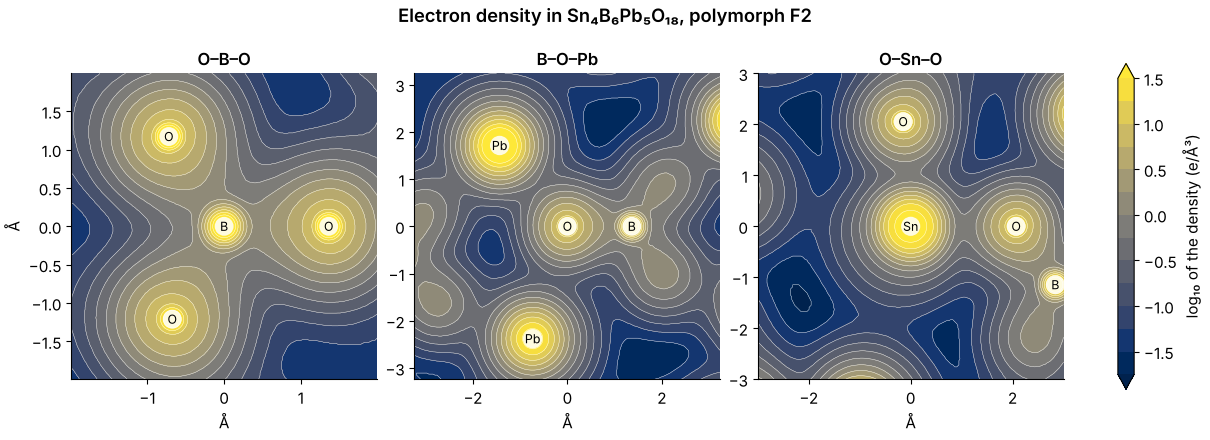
Ordering F2-1 (P1). The density of all electrons in planes through O–B–O, B–O–Pb and O–Sn–O, with contours a quarter of a decade apart. Atoms within 0.35 Å of a plane are labelled.

The electron localisation function, ELF, is near 1 where electrons pair, 0.5 in a uniform gas, and near 0 between closed shells. It was found from the smooth valence orbitals on a grid of 30×54×80 points, so it is only qualitative near a nucleus, and means nothing inside the cores. These are its values along the same lines.

| Share | B–O | Sn–O | Pb–O |
| --- | --- | --- | --- |
| 0.25 | 0.46 | 0.04 | 0.16 |
| 0.30 | 0.67 | 0.10 | 0.16 |
| 0.35 | 0.80 | 0.18 | 0.24 |
| 0.40 | 0.85 | 0.23 | 0.31 |
| 0.45 | 0.87 | 0.24 | 0.29 |
| 0.50 | 0.88 | 0.27 | 0.23 |
| 0.55 | 0.88 | 0.40 | 0.28 |
| 0.60 | 0.86 | 0.63 | 0.48 |
| 0.65 | 0.82 | 0.79 | 0.71 |
| 0.70 | 0.76 | 0.84 | 0.83 |
| 0.75 | 0.65 | 0.83 | 0.84 |

| Pair | Mean ELF where the density is least |
| --- | --- |
| B–O | 0.74 |
| Sn–O | 0.27 |
| Pb–O | 0.15 |

Only the outer shell of B counts in this ELF, which raises it beside that element even where a bond is ionic. A high value there doesn't show covalent bonding.

Its maxima above 0.6 that lie over 0.45 Å from every nucleus mark bonding pairs, lone pairs, or the closed outer shell of an anion or a cation. One this close to a heavy atom can lie inside its core. In a void with almost no density the function is unreliable. Those over 0.5 Å beyond the nearest atom's covalent radius aren't listed. This is the highest beside each site.

| Nearest site | ELF | Fractional position | Distance (Å) | Next nearest | Its distance (Å) |
| --- | --- | --- | --- | --- | --- |
| O14 | 0.89 | 0.167 0.796 0.100 | 0.68 | B6 | 0.70 |
| O18 | 0.88 | 0.833 0.815 0.850 | 0.68 | B4 | 0.69 |
| O6 | 0.88 | 0.167 0.741 0.275 | 0.56 | B6 | 1.69 |
| O5 | 0.88 | 0.767 0.796 0.125 | 0.60 | B6 | 1.72 |
| O17 | 0.88 | 0.467 0.759 0.800 | 0.58 | B4 | 1.70 |
| O7 | 0.88 | 0.933 0.222 0.925 | 0.69 | B3 | 0.69 |
| O9 | 0.88 | 0.467 0.222 0.200 | 0.67 | B5 | 0.72 |
| O12 | 0.88 | 0.433 0.778 0.612 | 0.66 | B2 | 1.78 |
| B1 | 0.88 | 0.833 0.185 0.550 | 0.67 | O15 | 0.71 |
| O1 | 0.88 | 0.600 0.222 0.588 | 0.65 | B1 | 0.72 |
| O2 | 0.88 | 0.467 0.815 0.425 | 0.63 | B2 | 0.75 |
| B4 | 0.88 | 0.833 0.815 0.762 | 0.68 | O8 | 0.72 |
| O11 | 0.88 | 0.067 0.796 0.450 | 0.62 | B2 | 1.77 |
| O10 | 0.88 | 0.267 0.204 0.162 | 0.63 | B5 | 0.76 |
| O4 | 0.88 | 0.167 0.185 0.875 | 0.64 | B3 | 0.75 |
| O13 | 0.88 | 0.067 0.204 0.312 | 0.59 | B5 | 1.72 |
| O8 | 0.88 | 0.967 0.870 0.700 | 0.59 | B4 | 1.72 |
| O3 | 0.88 | 0.967 0.222 0.750 | 0.57 | B3 | 1.73 |
| B6 | 0.88 | 0.967 0.778 0.162 | 0.66 | O5 | 0.74 |
| B3 | 0.88 | 0.933 0.222 0.838 | 0.69 | O3 | 0.71 |
| O15 | 0.87 | 0.067 0.148 0.512 | 0.61 | B1 | 1.77 |
| O16 | 0.87 | 0.700 0.148 0.425 | 0.59 | B1 | 1.72 |
| Sn2 | 0.86 | 0.967 0.481 0.638 | 1.54 | O3 | 2.71 |
| Sn1 | 0.85 | 0.700 0.463 0.338 | 1.53 | O16 | 2.73 |
| Sn4 | 0.84 | 0.300 0.463 0.962 | 1.54 | O10 | 2.85 |
| Sn3 | 0.83 | 0.733 0.556 0.062 | 1.54 | O5 | 2.82 |

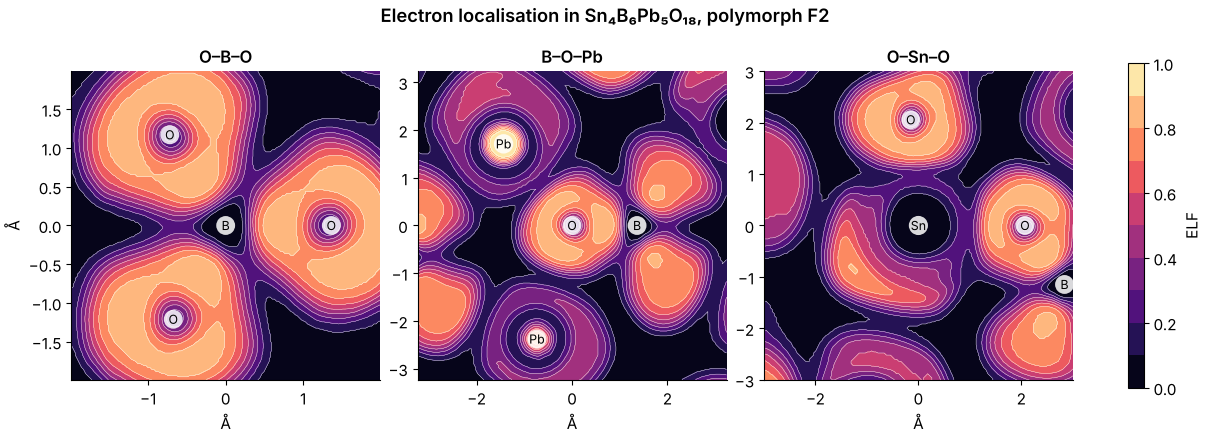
Ordering F2-1 (P1). The electron localisation function of the valence electrons in planes through O–B–O, B–O–Pb and O–Sn–O. Atoms within 0.35 Å of a plane are labelled, and values inside their cores mean nothing. Any specks or ragged edges where the density is low are numerical noise.

VASP averages an electron's electrostatic energy in the smooth density over a small sphere round each nucleus. Between atoms of one element, a lower energy tends to bind the core electrons more tightly. It isn't a core level, which also feels exchange and correlation, and the true shape of the atom's own shells inside its sphere. So calculated core levels can split by more or less. These are VASP's values in eV, with the atoms in order of atomic number.

```
 average (electrostatic) potential at core
       1 -31.0683       2 -31.3105       3 -31.1890       4 -31.3185       5 -31.2044
       6 -31.3033       7-121.1794       8-121.3817       9-121.3128      10-121.2750
      11-121.4497      12-121.3775      13-121.4779      14-121.5349      15-121.4107
      16-121.4879      17-121.5308      18-121.4493      19-121.1880      20-121.4944
      21-121.2327      22-121.3107      23-121.3799      24-121.3956      25 -82.9295
      26 -83.0102      27 -82.9469      28 -82.9717      29 -58.2888      30 -58.1430
      31 -57.9631      32 -58.2589      33 -57.9547
```

| Site | Energy at the core (eV) | Below the element's mean (eV) | Madelung potential of the Bader charges (V) | Of the nominal charges (V) |
| --- | --- | --- | --- | --- |
| Sn1 | -82.930 | -0.04 | -13.43 | -18.70 |
| Sn2 | -83.010 | +0.05 | -13.80 | -19.31 |
| Sn3 | -82.947 | -0.02 | -12.78 | -17.98 |
| Sn4 | -82.972 | +0.01 | -12.86 | -17.91 |
| B1 | -31.068 | -0.16 | -35.38 | -46.90 |
| B2 | -31.311 | +0.08 | -35.75 | -46.72 |
| B3 | -31.189 | -0.04 | -34.67 | -45.49 |
| B4 | -31.319 | +0.09 | -34.83 | -45.33 |
| B5 | -31.204 | -0.03 | -34.67 | -45.36 |
| B6 | -31.303 | +0.07 | -34.64 | -44.99 |
| Pb1 | -58.289 | +0.17 | -11.33 | -16.72 |
| Pb2 | -58.143 | +0.02 | -16.36 | -22.32 |
| Pb3 | -57.963 | -0.16 | -16.86 | -23.23 |
| Pb4 | -58.259 | +0.14 | -11.68 | -17.34 |
| Pb5 | -57.955 | -0.17 | -16.76 | -23.12 |
| O1 | -121.179 | -0.20 | +18.92 | +24.90 |
| O2 | -121.382 | 0.00 | +18.52 | +23.91 |
| O3 | -121.313 | -0.07 | +18.84 | +24.93 |
| O4 | -121.275 | -0.11 | +18.84 | +24.69 |
| O5 | -121.450 | +0.07 | +19.41 | +25.37 |
| O6 | -121.377 | 0.00 | +20.12 | +26.17 |
| O7 | -121.478 | +0.10 | +19.63 | +25.60 |
| O8 | -121.535 | +0.15 | +18.53 | +24.13 |
| O9 | -121.411 | +0.03 | +19.44 | +25.22 |
| O10 | -121.488 | +0.11 | +19.21 | +25.04 |
| O11 | -121.531 | +0.15 | +18.38 | +23.91 |
| O12 | -121.449 | +0.07 | +18.95 | +24.53 |
| O13 | -121.188 | -0.19 | +19.14 | +25.09 |
| O14 | -121.494 | +0.11 | +19.28 | +25.14 |
| O15 | -121.233 | -0.15 | +17.99 | +23.41 |
| O16 | -121.311 | -0.07 | +17.70 | +23.23 |
| O17 | -121.380 | 0.00 | +20.17 | +26.34 |
| O18 | -121.396 | +0.01 | +19.26 | +25.01 |

The Madelung potentials are Ewald sums over point charges at the other nuclei. A higher one binds electrons more tightly, but it leaves out the atom's own charge and the shapes of its neighbours, so it need not follow small shifts. Their energy, E = ½ Σ qV, is -17.96 eV per atom with the Bader charges and -31.38 with the nominal ones.

### Ordering F2-13 (P1)

The cell has 33 atoms, and these vectors in Å, which fix the axes x, y and z and all fractional coordinates: a₁ = (5.0608, -0.0136, 0.0031); a₂ = (-2.5200, 7.9975, -0.0487); a₃ = (-2.4927, -2.3088, 12.8859). The density is that of r²SCAN+rVV10 in VASP at 600 eV, on a 4×2×2 mesh of k-points, and is tabulated on a grid of 80×120×192 points.

```
       N       E                     dE             d eps       ncg     rms          rms(c)
DAV:   1    -0.586418395495E+03   -0.58642E+03   -0.68521E+00  6928   0.317E+01    0.238E+00
DAV:   2    -0.586474207614E+03   -0.55812E-01   -0.79849E-01  7728   0.813E+00    0.131E+00
DAV:   3    -0.586490695223E+03   -0.16488E-01   -0.15300E-01  7632   0.538E+00    0.463E-01
DAV:   4    -0.586495663616E+03   -0.49684E-02   -0.35303E-02  7728   0.172E+00    0.362E-01
DAV:   5    -0.586496233119E+03   -0.56950E-03   -0.61516E-03  7728   0.766E-01    0.234E-01
DAV:   6    -0.586495878309E+03    0.35481E-03   -0.38247E-03  7480   0.806E-01    0.485E-02
DAV:   7    -0.586495907862E+03   -0.29553E-04   -0.72320E-04  7352   0.307E-01    0.231E-02
DAV:   8    -0.586495824819E+03    0.83043E-04   -0.16757E-04  4752   0.119E-01    0.121E-02
DAV:   9    -0.586495796931E+03    0.27888E-04   -0.50960E-05  4103   0.774E-02    0.293E-03
DAV:  10    -0.586495781558E+03    0.15373E-04   -0.16569E-05  3480   0.650E-02    0.169E-03
DAV:  11    -0.586495780534E+03    0.10244E-05   -0.64368E-06  3094   0.508E-02
   1 F= -.58649578E+03 E0= -.58649578E+03  d E =-.193589E-45
```

This is critic2's table, with the atoms in order of atomic number. Volumes are in bohr³, each of 0.14818 Å³. The last column has the valence electrons in each basin, and the columns cp, ncp and mult, which label the sites, aren't used. Nor are Pop and Lap, the sums of the whole density and its Laplacian, which the cusps spoil.

```
* Integrated atomic properties
# Integrable properties 1 to 4
# Id   cp   ncp   Name  Z   mult     Volume            Pop             Lap          electrons
  1    1    1      B    5   --   1.29881674E+01  2.63606371E+00  1.18804009E-01  6.40608909E-01
  2    2    2      B    5   --   1.29005413E+01  2.63525504E+00  1.56504828E-01  6.38094871E-01
  3    3    3      B    5   --   1.29676301E+01  2.62808426E+00 -1.14837326E-01  6.41225729E-01
  4    4    4      B    5   --   1.29462553E+01  2.62596718E+00  1.47998437E-01  6.34652771E-01
  5    5    5      B    5   --   1.31718771E+01  2.62867382E+00  6.00150783E-02  6.34467573E-01
  6    6    6      B    5   --   1.29500392E+01  2.62031814E+00  3.79746567E-02  6.32537751E-01
  7    7    7      O    8   --   1.12585903E+02  9.46263489E+00 -1.41627291E-01  7.48265047E+00
  8    8    8      O    8   --   1.08227462E+02  9.49873822E+00  5.82944516E-01  7.49872864E+00
  9    9    9      O    8   --   1.07214831E+02  9.47246069E+00 -3.42090142E-01  7.45637950E+00
  10   10   10     O    8   --   1.05520967E+02  9.45518490E+00  2.25217502E-01  7.46137939E+00
  11   11   11     O    8   --   1.11008053E+02  9.53671411E+00 -7.20673450E-02  7.51297853E+00
  12   12   12     O    8   --   1.07126076E+02  9.49724943E+00 -8.07409093E-02  7.50915797E+00
  13   13   13     O    8   --   1.09400258E+02  9.46408094E+00 -4.42291471E-01  7.50431272E+00
  14   14   14     O    8   --   1.06945924E+02  9.45617180E+00 -1.25601018E-01  7.46936693E+00
  15   15   15     O    8   --   1.09612923E+02  9.47314506E+00  3.10056565E-02  7.50924055E+00
  16   16   16     O    8   --   1.07000846E+02  9.47647702E+00 -1.82384735E-01  7.50254200E+00
  17   17   17     O    8   --   1.05645807E+02  9.40624441E+00 -2.57924523E-01  7.44786339E+00
  18   18   18     O    8   --   1.11951327E+02  9.46329120E+00  3.43612884E-01  7.47894984E+00
  19   19   19     O    8   --   1.07725732E+02  9.46797963E+00  5.94610314E-01  7.49377952E+00
  20   20   20     O    8   --   1.04100033E+02  9.44917376E+00 -3.22195391E-01  7.48447573E+00
  21   21   21     O    8   --   1.07782468E+02  9.45467842E+00  1.11358420E+00  7.49629498E+00
  22   22   22     O    8   --   1.06158911E+02  9.50109512E+00  8.18810549E-02  7.48282723E+00
  23   23   23     O    8   --   1.10280549E+02  9.48420459E+00 -1.39024046E+00  7.50105791E+00
  24   24   24     O    8   --   1.07860594E+02  9.45922700E+00  2.41726274E-01  7.50250497E+00
  25   25   25     Sn   50  --   1.74886119E+02  4.70666377E+01 -3.89241247E-01  1.26245331E+01
  26   26   26     Sn   50  --   1.73408340E+02  4.77475711E+01  7.07300738E-01  1.26266978E+01
  27   27   27     Sn   50  --   1.72925473E+02  4.72272475E+01  6.73551459E-02  1.26273739E+01
  28   28   28     Sn   50  --   1.75216376E+02  4.75294691E+01 -8.48703191E-01  1.26252345E+01
  29   29   29     Pb   82  --   1.81790506E+02  7.55476955E+01  7.28348280E-01  1.46987666E+01
  30   30   30     Pb   82  --   1.43008656E+02  7.71324156E+01  3.37923892E-04  1.44965812E+01
  31   31   31     Pb   82  --   1.82942632E+02  7.61626224E+01 -1.38650876E+00  1.46959732E+01
  32   32   32     Pb   82  --   1.43357553E+02  7.41799099E+01 -9.69199501E-02  1.44908634E+01
  33   33   33     Pb   82  --   1.41665225E+02  8.59092083E+01  9.54152252E-01  1.44978972E+01
------------------------------------------------------------------------------------------------
  Sum                            3.51327406E+03  7.64755891E+02  5.07238695E-12  2.61999999E+02
```

critic2 took 3.9 s, reading the grids included, with 16 threads (AMD EPYC).

The basins hold 262.000 of the cell's 262 valence electrons, and fill 520.61 of its 520.61 Å³. An atom's charge is the valence count that the calculation gives it, less the electrons N in its basin. Its radius is that of a sphere of the basin's volume.

| Site | Atoms | Fractional position | Valence | N | Charge (e) | Volume (Å³) | Radius (Å) |
| --- | --- | --- | --- | --- | --- | --- | --- |
| Sn1 | 1 | 0.742 0.364 0.282 | 14 | 12.624 | +1.376 | 25.92 | 1.84 |
| Sn2 | 1 | 0.823 0.627 0.079 | 14 | 12.627 | +1.373 | 25.70 | 1.83 |
| Sn3 | 1 | 0.099 0.336 0.944 | 14 | 12.627 | +1.373 | 25.62 | 1.83 |
| Sn4 | 1 | 0.471 0.659 0.423 | 14 | 12.625 | +1.375 | 25.96 | 1.84 |
| B1 | 1 | 0.114 0.793 0.544 | 3 | 0.641 | +2.359 | 1.92 | 0.77 |
| B2 | 1 | 0.810 0.210 0.479 | 3 | 0.638 | +2.362 | 1.91 | 0.77 |
| B3 | 1 | 0.766 0.796 0.878 | 3 | 0.641 | +2.359 | 1.92 | 0.77 |
| B4 | 1 | 0.442 0.180 0.812 | 3 | 0.635 | +2.365 | 1.92 | 0.77 |
| B5 | 1 | 0.470 0.783 0.209 | 3 | 0.634 | +2.365 | 1.95 | 0.78 |
| B6 | 1 | 0.088 0.205 0.148 | 3 | 0.632 | +2.368 | 1.92 | 0.77 |
| Pb1 | 1 | 0.134 0.635 0.762 | 16 | 14.699 | +1.301 | 26.94 | 1.86 |
| Pb2 | 1 | 0.444 0.994 0.026 | 16 | 14.497 | +1.503 | 21.19 | 1.72 |
| Pb3 | 1 | 0.418 0.347 0.609 | 16 | 14.696 | +1.304 | 27.11 | 1.86 |
| Pb4 | 1 | 0.117 0.997 0.335 | 16 | 14.491 | +1.509 | 21.24 | 1.72 |
| Pb5 | 1 | 0.765 0.993 0.678 | 16 | 14.498 | +1.502 | 20.99 | 1.71 |
| O1 | 1 | 0.255 0.754 0.630 | 6 | 7.483 | -1.483 | 16.68 | 1.59 |
| O2 | 1 | 0.625 0.208 0.388 | 6 | 7.499 | -1.499 | 16.04 | 1.56 |
| O3 | 1 | 0.854 0.786 0.787 | 6 | 7.456 | -1.456 | 15.89 | 1.56 |
| O4 | 1 | 0.513 0.826 0.878 | 6 | 7.461 | -1.461 | 15.64 | 1.55 |
| O5 | 1 | 0.370 0.224 0.172 | 6 | 7.513 | -1.513 | 16.45 | 1.58 |
| O6 | 1 | 0.932 0.198 0.223 | 6 | 7.509 | -1.509 | 15.87 | 1.56 |
| O7 | 1 | 0.931 0.772 0.966 | 6 | 7.504 | -1.504 | 16.21 | 1.57 |
| O8 | 1 | 0.286 0.152 0.712 | 6 | 7.469 | -1.469 | 15.85 | 1.56 |
| O9 | 1 | 0.193 0.779 0.186 | 6 | 7.509 | -1.509 | 16.24 | 1.57 |
| O10 | 1 | 0.621 0.790 0.133 | 6 | 7.503 | -1.503 | 15.86 | 1.56 |
| O11 | 1 | 0.068 0.187 0.476 | 6 | 7.448 | -1.448 | 15.66 | 1.55 |
| O12 | 1 | 0.747 0.238 0.574 | 6 | 7.479 | -1.479 | 16.59 | 1.58 |
| O13 | 1 | 0.607 0.796 0.311 | 6 | 7.494 | -1.494 | 15.96 | 1.56 |
| O14 | 1 | 0.949 0.178 0.045 | 6 | 7.484 | -1.484 | 15.43 | 1.54 |
| O15 | 1 | 0.844 0.804 0.533 | 6 | 7.496 | -1.496 | 15.97 | 1.56 |
| O16 | 1 | 0.256 0.826 0.464 | 6 | 7.483 | -1.483 | 15.73 | 1.55 |
| O17 | 1 | 0.731 0.213 0.828 | 6 | 7.501 | -1.501 | 16.34 | 1.57 |
| O18 | 1 | 0.306 0.170 0.894 | 6 | 7.503 | -1.503 | 15.98 | 1.56 |

For an error bar the charges were found again in r²SCAN with lighter settings: 500 eV, a 3×2×1 mesh, a grid of 60×100×160 points and no rVV10.

```
* Integrated atomic properties
# Integrable properties 1 to 4
# Id   cp   ncp   Name  Z   mult     Volume            Pop             Lap          electrons
  1    1    1      B    5   --   1.31064919E+01  2.65213144E+00 -1.92892799E-01  6.53207116E-01
  2    2    2      B    5   --   1.30960651E+01  2.63721354E+00 -4.36325989E-01  6.51514544E-01
  3    3    3      B    5   --   1.31304298E+01  2.63675337E+00  5.06692282E-02  6.54594531E-01
  4    4    4      B    5   --   1.30881513E+01  2.64207641E+00 -1.08781447E-01  6.46894863E-01
  5    5    5      B    5   --   1.32933492E+01  2.63207604E+00  2.87495457E-01  6.46018558E-01
  6    6    6      B    5   --   1.30357302E+01  2.62654381E+00 -3.07695050E-02  6.44688951E-01
  7    7    7      O    8   --   1.12855372E+02  9.42080903E+00 -9.61362599E-01  7.48048104E+00
  8    8    8      O    8   --   1.08206512E+02  9.46760578E+00  4.55298562E-01  7.49552396E+00
  9    9    9      O    8   --   1.07092115E+02  9.41868453E+00 -7.57245082E-01  7.45336263E+00
  10   10   10     O    8   --   1.05180263E+02  9.38480595E+00  1.05492127E-01  7.45590811E+00
  11   11   11     O    8   --   1.10425028E+02  9.43681371E+00 -3.20846639E-02  7.50602803E+00
  12   12   12     O    8   --   1.06886886E+02  9.50810410E+00  8.03176141E-01  7.50548450E+00
  13   13   13     O    8   --   1.09526725E+02  9.45424267E+00 -7.21865863E-01  7.50184099E+00
  14   14   14     O    8   --   1.06875126E+02  9.61484481E+00 -5.50773969E-01  7.46566830E+00
  15   15   15     O    8   --   1.09046491E+02  9.50158627E+00 -3.46298720E-01  7.50298104E+00
  16   16   16     O    8   --   1.06862750E+02  9.54855323E+00  3.45967118E-01  7.49867875E+00
  17   17   17     O    8   --   1.05435749E+02  9.49480750E+00  3.00118910E-01  7.44334310E+00
  18   18   18     O    8   --   1.11785952E+02  9.57232166E+00 -3.85312221E-01  7.47531446E+00
  19   19   19     O    8   --   1.07890259E+02  9.43042737E+00 -7.60302362E-01  7.49123536E+00
  20   20   20     O    8   --   1.04143624E+02  9.63459832E+00 -1.07479087E-01  7.48137366E+00
  21   21   21     O    8   --   1.07156751E+02  9.40945349E+00  8.34448177E-02  7.48977337E+00
  22   22   22     O    8   --   1.06101498E+02  9.41269290E+00 -1.15175030E+00  7.48001095E+00
  23   23   23     O    8   --   1.09894841E+02  9.43755812E+00  1.37898125E-01  7.49572958E+00
  24   24   24     O    8   --   1.07739821E+02  9.53941988E+00  9.51874577E-01  7.49929603E+00
  25   25   25     Sn   50  --   1.75433970E+02  4.65500875E+01 -2.37498575E-01  1.26266283E+01
  26   26   26     Sn   50  --   1.73909116E+02  4.58452859E+01  4.29339254E-02  1.26290704E+01
  27   27   27     Sn   50  --   1.73333320E+02  4.75080261E+01 -1.00419357E-01  1.26286987E+01
  28   28   28     Sn   50  --   1.75628441E+02  4.68023334E+01  1.08966647E+00  1.26268199E+01
  29   29   29     Pb   82  --   1.82074011E+02  7.69424533E+01  7.25800894E-01  1.46973653E+01
  30   30   30     Pb   82  --   1.43009547E+02  7.33602792E+01 -3.43647644E-01  1.44943250E+01
  31   31   31     Pb   82  --   1.83018716E+02  7.39283632E+01  1.74525501E+00  1.46942639E+01
  32   32   32     Pb   82  --   1.43351000E+02  7.66908317E+01  2.06573162E-01  1.44884668E+01
  33   33   33     Pb   82  --   1.41659954E+02  7.34209657E+01 -1.06854345E-01  1.44954067E+01
------------------------------------------------------------------------------------------------
  Sum                            3.51327406E+03  7.47562750E+02 -1.48087098E-12  2.61999997E+02
```

critic2 took 4.6 s, reading the grids included, with 16 threads (Intel(R) Xeon(R) Processor).

Then they were found with those settings in the hybrid HSE06.

```
       N       E                     dE             d eps       ncg     rms          rms(c)
DAV:   1    -0.271142697122E+03   -0.27114E+03   -0.14541E+01  1936   0.438E+01    0.299E+00
DAV:   2    -0.271231457095E+03   -0.88760E-01   -0.22169E+00  2304   0.162E+01    0.247E+00
DAV:   3    -0.271120663083E+03    0.11079E+00   -0.22643E-01  1980   0.586E+00    0.162E+00
DAV:   4    -0.271081515635E+03    0.39147E-01   -0.11356E-01  1996   0.384E+00    0.107E+00
DAV:   5    -0.271067686690E+03    0.13829E-01   -0.37909E-02  1792   0.207E+00    0.714E-01
DAV:   6    -0.271062358697E+03    0.53280E-02   -0.13914E-02  1416   0.135E+00    0.481E-01
DAV:   7    -0.271060450518E+03    0.19082E-02   -0.69027E-03  1244   0.809E-01    0.334E-01
DAV:   8    -0.271059630398E+03    0.82012E-03   -0.21120E-03   936   0.628E-01    0.237E-01
DAV:   9    -0.271059281147E+03    0.34925E-03   -0.12168E-03   748   0.520E-01    0.172E-01
DAV:  10    -0.271059142716E+03    0.13843E-03   -0.82383E-04   728   0.506E-01    0.129E-01
DAV:  11    -0.271059106276E+03    0.36439E-04   -0.78986E-04   696   0.495E-01    0.940E-02
DAV:  12    -0.271059123452E+03   -0.17175E-04   -0.70733E-04   672   0.482E-01    0.699E-02
DAV:  13    -0.271059164146E+03   -0.40694E-04   -0.64292E-04   660   0.457E-01    0.516E-02
DAV:  14    -0.271059212760E+03   -0.48614E-04   -0.57363E-04   660   0.438E-01
   1 F= -.27105921E+03 E0= -.27105921E+03  d E =-.663909E-16
```

```
* Integrated atomic properties
# Integrable properties 1 to 4
# Id   cp   ncp   Name  Z   mult     Volume            Pop             Lap          electrons
  1    1    1      B    5   --   1.33452956E+01  2.66790442E+00 -1.98111182E-01  6.68863671E-01
  2    2    2      B    5   --   1.33406461E+01  2.65282975E+00 -4.33696675E-01  6.67009753E-01
  3    3    3      B    5   --   1.33709632E+01  2.65240834E+00  4.43086597E-02  6.70132668E-01
  4    4    4      B    5   --   1.33341203E+01  2.65786698E+00 -1.06195593E-01  6.62575815E-01
  5    5    5      B    5   --   1.35359484E+01  2.64776321E+00  2.83541469E-01  6.61615864E-01
  6    6    6      B    5   --   1.32808516E+01  2.64230058E+00 -3.57135043E-02  6.60350458E-01
  7    7    7      O    8   --   1.13586923E+02  9.43213729E+00 -9.86179082E-01  7.49145454E+00
  8    8    8      O    8   --   1.08556909E+02  9.47344474E+00  4.48202160E-01  7.50119504E+00
  9    9    9      O    8   --   1.07860114E+02  9.43051270E+00 -8.49705184E-01  7.46484139E+00
  10   10   10     O    8   --   1.05874933E+02  9.39560578E+00  6.15582861E-02  7.46637560E+00
  11   11   11     O    8   --   1.10858465E+02  9.44376279E+00 -2.58194693E-02  7.51283046E+00
  12   12   12     O    8   --   1.07235194E+02  9.51436073E+00  7.96721146E-01  7.51160675E+00
  13   13   13     O    8   --   1.09913113E+02  9.46053104E+00 -6.75873148E-01  7.50797460E+00
  14   14   14     O    8   --   1.07669939E+02  9.62695205E+00 -4.13441731E-01  7.47749089E+00
  15   15   15     O    8   --   1.09495483E+02  9.50866429E+00 -3.92270800E-01  7.50995112E+00
  16   16   16     O    8   --   1.07202744E+02  9.55497502E+00  3.27838864E-01  7.50501453E+00
  17   17   17     O    8   --   1.06110663E+02  9.50616586E+00  2.75947843E-01  7.45443426E+00
  18   18   18     O    8   --   1.12649937E+02  9.58493092E+00 -3.65342656E-01  7.48760941E+00
  19   19   19     O    8   --   1.08258376E+02  9.43666631E+00 -8.44931878E-01  7.49733337E+00
  20   20   20     O    8   --   1.04523434E+02  9.64073819E+00 -1.72416168E-01  7.48745203E+00
  21   21   21     O    8   --   1.07501404E+02  9.41535639E+00  8.79954969E-02  7.49548981E+00
  22   22   22     O    8   --   1.06563863E+02  9.42019065E+00 -1.26138915E+00  7.48730580E+00
  23   23   23     O    8   --   1.10280477E+02  9.44441128E+00  1.47452702E-01  7.50237009E+00
  24   24   24     O    8   --   1.08106698E+02  9.54571974E+00  9.35500210E-01  7.50546489E+00
  25   25   25     Sn   50  --   1.75288603E+02  4.65363202E+01 -2.29272863E-01  1.26135196E+01
  26   26   26     Sn   50  --   1.73736114E+02  4.58314432E+01  4.35602815E-02  1.26158244E+01
  27   27   27     Sn   50  --   1.73312775E+02  4.74952257E+01 -6.87270078E-02  1.26164173E+01
  28   28   28     Sn   50  --   1.75642050E+02  4.67886128E+01  1.19451161E+00  1.26137405E+01
  29   29   29     Pb   82  --   1.80399272E+02  7.69097504E+01  6.76780965E-01  1.46649298E+01
  30   30   30     Pb   82  --   1.40690632E+02  7.33198755E+01 -2.33008738E-01  1.44540396E+01
  31   31   31     Pb   82  --   1.81355824E+02  7.38948757E+01  1.71655367E+00  1.46608341E+01
  32   32   32     Pb   82  --   1.41011368E+02  7.66507636E+01  3.65160884E-01  1.44488812E+01
  33   33   33     Pb   82  --   1.39380921E+02  7.33806365E+01 -1.13539422E-01  1.44550680E+01
------------------------------------------------------------------------------------------------
  Sum                            3.51327406E+03  7.47563703E+02  4.82393292E-12  2.61999997E+02
```

The error bar is the root of the sum of the squares of the two changes in each element's mean. It covers the settings and the choice between these two functionals, and not the choice of how to divide space.

| Element | First run (e) | Lighter settings (e) | HSE06 (e) | ± |
| --- | --- | --- | --- | --- |
| Sn | +1.374 | +1.372 | +1.385 | 0.013 |
| B | +2.363 | +2.351 | +2.335 | 0.020 |
| Pb | +1.424 | +1.426 | +1.463 | 0.037 |
| O | -1.489 | -1.485 | -1.493 | 0.009 |

Hirshfeld's rule divides space otherwise. It shares the density at each point among the atoms in proportion to their free, neutral densities, and usually gives smaller charges. Here it was applied to the smooth valence density of the first run.

```
* Integrated atomic properties
# Integrable properties 1 to 4
# Id   cp   ncp   Name  Z   mult     Volume            Pop             Lap          electrons
  1    1    1      B    5   --   8.09068112E+01  4.79002977E+00  4.02279042E+00  2.81434811E+00
  2    2    2      B    5   --   8.08503759E+01  4.79636849E+00  4.02027809E+00  2.81887396E+00
  3    3    3      B    5   --   7.94816787E+01  4.78510866E+00  4.02973044E+00  2.81782829E+00
  4    4    4      B    5   --   8.05585684E+01  4.78580804E+00  4.02406098E+00  2.81405585E+00
  5    5    5      B    5   --   8.08742210E+01  4.78406105E+00  3.99563372E+00  2.80983228E+00
  6    6    6      B    5   --   7.99987801E+01  4.77909933E+00  4.00289152E+00  2.81139605E+00
  7    7    7      O    8   --   6.19558090E+01  8.31422825E+00 -2.58990795E+00  6.32417003E+00
  8    8    8      O    8   --   5.94717997E+01  8.31239903E+00 -2.70553792E+00  6.30258177E+00
  9    9    9      O    8   --   6.00395063E+01  8.33296228E+00 -2.61452520E+00  6.30674872E+00
  10   10   10     O    8   --   5.95471500E+01  8.31068650E+00 -2.62847932E+00  6.30694560E+00
  11   11   11     O    8   --   5.99546329E+01  8.34020685E+00 -2.70520630E+00  6.30633032E+00
  12   12   12     O    8   --   5.87713662E+01  8.30043511E+00 -2.70522552E+00  6.30235521E+00
  13   13   13     O    8   --   5.94485218E+01  8.27358267E+00 -2.70729413E+00  6.30400580E+00
  14   14   14     O    8   --   5.97423571E+01  8.30814846E+00 -2.62448927E+00  6.31182755E+00
  15   15   15     O    8   --   5.95795794E+01  8.28030324E+00 -2.69478935E+00  6.30640023E+00
  16   16   16     O    8   --   5.88545620E+01  8.28495502E+00 -2.70162122E+00  6.30120292E+00
  17   17   17     O    8   --   5.98771759E+01  8.27152961E+00 -2.60804877E+00  6.30299228E+00
  18   18   18     O    8   --   6.14516363E+01  8.31427405E+00 -2.60133861E+00  6.32004284E+00
  19   19   19     O    8   --   5.92224959E+01  8.28085130E+00 -2.70358229E+00  6.29678949E+00
  20   20   20     O    8   --   5.81145230E+01  8.26525936E+00 -2.70868022E+00  6.29073064E+00
  21   21   21     O    8   --   5.91283916E+01  8.26747872E+00 -2.71203927E+00  6.29919071E+00
  22   22   22     O    8   --   5.88467254E+01  8.32181883E+00 -2.71230437E+00  6.29415275E+00
  23   23   23     O    8   --   6.00686753E+01  8.29839544E+00 -2.69765447E+00  6.30542044E+00
  24   24   24     O    8   --   5.91732853E+01  8.26765044E+00 -2.70329329E+00  6.30130678E+00
  25   25   25     Sn   50  --   2.22956417E+02  4.80377050E+01  2.65959363E+00  1.36030485E+01
  26   26   26     Sn   50  --   2.21925800E+02  4.87190642E+01  2.65178203E+00  1.36055416E+01
  27   27   27     Sn   50  --   2.19202753E+02  4.81923336E+01  2.66304621E+00  1.35997170E+01
  28   28   28     Sn   50  --   2.20222295E+02  4.84886625E+01  2.66485235E+00  1.35915958E+01
  29   29   29     Pb   82  --   2.32813301E+02  7.63547468E+01  2.32051726E+00  1.55133303E+01
  30   30   30     Pb   82  --   2.02121106E+02  7.80319704E+01  2.90167894E+00  1.54011535E+01
  31   31   31     Pb   82  --   2.32897958E+02  7.69644550E+01  2.31259690E+00  1.55051006E+01
  32   32   32     Pb   82  --   2.04433490E+02  7.50850960E+01  2.92908080E+00  1.54011280E+01
  33   33   33     Pb   82  --   2.00782308E+02  8.68162165E+01  2.92548418E+00  1.54098548E+01
------------------------------------------------------------------------------------------------
  Sum                            3.51327406E+03  7.64755891E+02  3.94883237E-10  2.61999999E+02
```

critic2 took 10.0 s, reading the grids included, with 16 threads (AMD EPYC).

| Element | Valence | Mean N | Hirshfeld charge (e) | Bader charge (e) |
| --- | --- | --- | --- | --- |
| Sn | 14 | 13.600 | +0.400 | +1.374 |
| B | 3 | 2.814 | +0.186 | +2.363 |
| Pb | 16 | 15.446 | +0.554 | +1.424 |
| O | 6 | 6.305 | -0.305 | -1.489 |

The nominal charges are oxidation states that were assumed with the composition, and not calculated, so they need not be this structure's. Against them the mean Bader charges are Sn +1.37 for +2 (69%), B +2.36 for +3 (79%), Pb +1.42 for +2 (71%) and O -1.49 for -2 (74%).

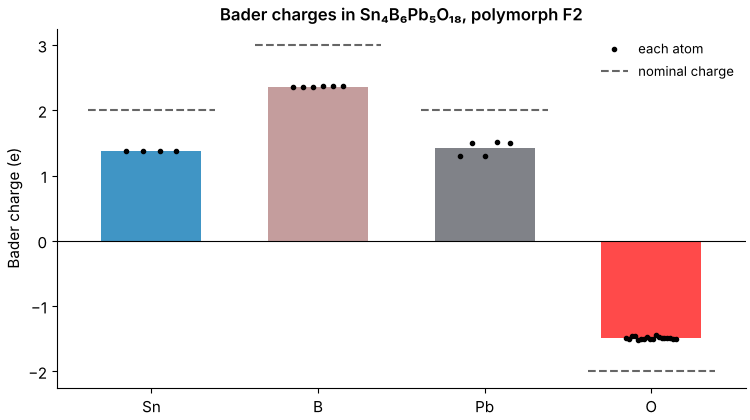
Ordering F2-13 (P1). The Bader charge of each atom (dots) and each element's mean (bars), with the assumed nominal charges (dashed).

Neighbours are pairs with no third atom in the sphere that they span, and within 1.2 times either atom's nearest distance, with each distance scaled by the two covalent radii. A contact with under a fifth of the density of the densest one between the same elements is left out, as is one whose line dips twice. Along each pair's straight line the density of all electrons was interpolated, and its least value found. That lies close to the bond critical point of an unbent bond. It is low where closed shells touch, and higher where electrons are shared. Its place divides the distance into two radii.

| Pair | Distance (Å) | In the cell | Least density (e/Å³) | First radius (Å) | Second radius (Å) |
| --- | --- | --- | --- | --- | --- |
| B1–O1 | 1.361 | 1 | 1.455 | 0.45 | 0.91 |
| B6–O5 | 1.363 | 1 | 1.433 | 0.45 | 0.91 |
| B5–O9 | 1.367 | 1 | 1.422 | 0.45 | 0.92 |
| B2–O12 | 1.368 | 1 | 1.431 | 0.45 | 0.92 |
| B6–O6 | 1.370 | 1 | 1.417 | 0.45 | 0.92 |
| B3–O7 | 1.374 | 1 | 1.397 | 0.45 | 0.92 |
| B3–O3 | 1.377 | 1 | 1.396 | 0.45 | 0.92 |
| B4–O17 | 1.377 | 1 | 1.379 | 0.45 | 0.92 |
| B5–O10 | 1.377 | 1 | 1.391 | 0.45 | 0.92 |
| B2–O2 | 1.378 | 1 | 1.389 | 0.45 | 0.92 |
| B3–O4 | 1.378 | 1 | 1.399 | 0.45 | 0.92 |
| B4–O8 | 1.378 | 1 | 1.400 | 0.45 | 0.92 |
| B1–O15 | 1.379 | 1 | 1.381 | 0.46 | 0.92 |
| B5–O13 | 1.379 | 1 | 1.382 | 0.46 | 0.92 |
| B4–O18 | 1.381 | 1 | 1.379 | 0.46 | 0.93 |
| B2–O11 | 1.382 | 1 | 1.381 | 0.46 | 0.93 |
| B6–O14 | 1.386 | 1 | 1.362 | 0.46 | 0.93 |
| B1–O16 | 1.393 | 1 | 1.341 | 0.46 | 0.93 |
| Sn3–O14 | 2.070 | 1 | 0.646 | 1.06 | 1.01 |
| Sn1–O5 | 2.071 | 1 | 0.632 | 1.06 | 1.01 |
| Sn3–O17 | 2.075 | 1 | 0.632 | 1.06 | 1.02 |
| Sn4–O13 | 2.075 | 1 | 0.634 | 1.06 | 1.02 |
| Sn2–O9 | 2.076 | 1 | 0.627 | 1.06 | 1.02 |
| Sn1–O6 | 2.079 | 1 | 0.621 | 1.06 | 1.02 |
| Sn2–O10 | 2.079 | 1 | 0.624 | 1.06 | 1.02 |
| Sn1–O2 | 2.086 | 1 | 0.623 | 1.06 | 1.02 |
| Sn2–O7 | 2.088 | 1 | 0.616 | 1.06 | 1.02 |
| Sn4–O15 | 2.090 | 1 | 0.613 | 1.07 | 1.02 |
| Sn3–O18 | 2.101 | 1 | 0.598 | 1.07 | 1.03 |
| Sn4–O16 | 2.101 | 1 | 0.611 | 1.07 | 1.03 |
| Pb1–O3 | 2.212 | 1 | 0.558 | 1.17 | 1.04 |
| Pb3–O11 | 2.221 | 1 | 0.548 | 1.18 | 1.04 |
| Pb1–O1 | 2.225 | 1 | 0.532 | 1.18 | 1.05 |
| Pb3–O12 | 2.230 | 1 | 0.534 | 1.18 | 1.05 |
| Pb1–O4 | 2.258 | 1 | 0.499 | 1.20 | 1.06 |
| Pb3–O8 | 2.275 | 1 | 0.480 | 1.21 | 1.07 |
| Pb4–O11 | 2.420 | 1 | 0.347 | 1.28 | 1.14 |
| Pb2–O4 | 2.432 | 1 | 0.340 | 1.29 | 1.14 |
| Pb5–O3 | 2.472 | 1 | 0.313 | 1.31 | 1.16 |
| Pb5–O8 | 2.492 | 1 | 0.304 | 1.32 | 1.17 |
| Pb4–O16 | 2.501 | 1 | 0.295 | 1.33 | 1.18 |
| Pb2–O14 | 2.503 | 1 | 0.294 | 1.33 | 1.18 |
| Pb5–O15 | 2.526 | 1 | 0.278 | 1.34 | 1.19 |
| Pb4–O2 | 2.555 | 1 | 0.260 | 1.35 | 1.20 |
| Pb4–O13 | 2.556 | 1 | 0.264 | 1.35 | 1.20 |
| Pb2–O18 | 2.557 | 1 | 0.262 | 1.36 | 1.20 |
| Pb2–O10 | 2.606 | 1 | 0.239 | 1.38 | 1.22 |
| Pb2–O7 | 2.607 | 1 | 0.235 | 1.38 | 1.23 |
| Pb5–O12 | 2.621 | 1 | 0.232 | 1.39 | 1.23 |
| Pb5–O17 | 2.626 | 1 | 0.231 | 1.39 | 1.23 |
| Pb4–O6 | 2.638 | 1 | 0.225 | 1.40 | 1.24 |
| Pb5–O1 | 2.655 | 1 | 0.218 | 1.41 | 1.25 |
| Pb4–O9 | 2.708 | 1 | 0.197 | 1.46 | 1.25 |
| Pb2–O5 | 2.741 | 1 | 0.185 | 1.48 | 1.26 |

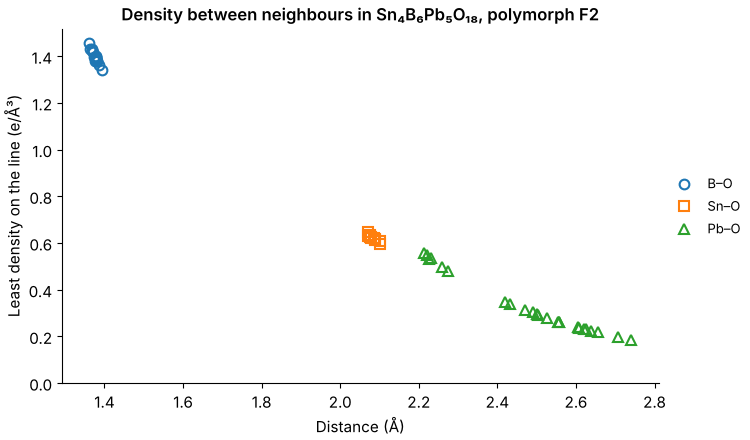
Ordering F2-13 (P1). The least electron density on the straight line between each pair of neighbours, against their distance.

This is the density in e/Å³ along the densest contact of each pair of elements, against the share of the way from the first atom to the second.

| Share | B–O, 1.36 Å | Sn–O, 2.07 Å | Pb–O, 2.21 Å |
| --- | --- | --- | --- |
| 0.15 | 12.2 | 32 | 49 |
| 0.20 | 4.34 | 20.9 | 19.8 |
| 0.25 | 2.09 | 11.1 | 10.1 |
| 0.30 | 1.51 | 5.2 | 4.89 |
| 0.35 | 1.47 | 2.42 | 2.39 |
| 0.40 | 1.61 | 1.24 | 1.26 |
| 0.45 | 1.85 | 0.782 | 0.768 |
| 0.50 | 2.17 | 0.649 | 0.582 |
| 0.55 | 2.58 | 0.693 | 0.569 |
| 0.60 | 3.12 | 0.88 | 0.692 |
| 0.65 | 3.83 | 1.25 | 0.985 |
| 0.70 | 4.71 | 1.87 | 1.53 |
| 0.75 | 5.73 | 2.86 | 2.44 |
| 0.80 | 7.08 | 4.32 | 3.88 |
| 0.85 | 11.7 | 6.18 | 5.84 |

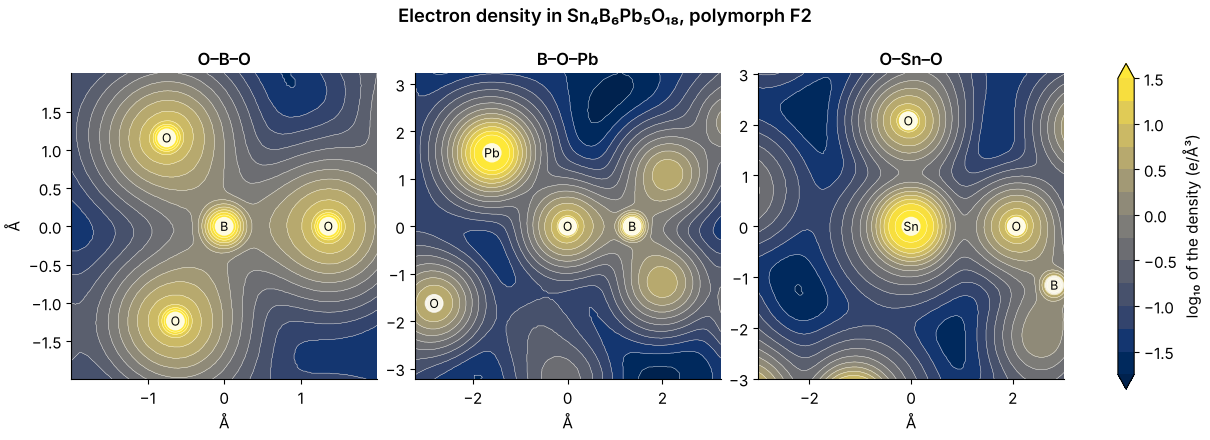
Ordering F2-13 (P1). The density of all electrons in planes through O–B–O, B–O–Pb and O–Sn–O, with contours a quarter of a decade apart. Atoms within 0.35 Å of a plane are labelled.

The electron localisation function, ELF, is near 1 where electrons pair, 0.5 in a uniform gas, and near 0 between closed shells. It was found from the smooth valence orbitals on a grid of 30×50×80 points, so it is only qualitative near a nucleus, and means nothing inside the cores. These are its values along the same lines.

| Share | B–O | Sn–O | Pb–O |
| --- | --- | --- | --- |
| 0.25 | 0.45 | 0.04 | 0.15 |
| 0.30 | 0.65 | 0.10 | 0.15 |
| 0.35 | 0.79 | 0.17 | 0.24 |
| 0.40 | 0.85 | 0.22 | 0.31 |
| 0.45 | 0.88 | 0.23 | 0.29 |
| 0.50 | 0.88 | 0.26 | 0.24 |
| 0.55 | 0.88 | 0.40 | 0.29 |
| 0.60 | 0.85 | 0.61 | 0.49 |
| 0.65 | 0.82 | 0.78 | 0.72 |
| 0.70 | 0.75 | 0.83 | 0.83 |
| 0.75 | 0.65 | 0.83 | 0.84 |

| Pair | Mean ELF where the density is least |
| --- | --- |
| B–O | 0.74 |
| Sn–O | 0.26 |
| Pb–O | 0.15 |

Only the outer shell of B counts in this ELF, which raises it beside that element even where a bond is ionic. A high value there doesn't show covalent bonding.

Its maxima above 0.6 that lie over 0.45 Å from every nucleus mark bonding pairs, lone pairs, or the closed outer shell of an anion or a cation. One this close to a heavy atom can lie inside its core. In a void with almost no density the function is unreliable. Those over 0.5 Å beyond the nearest atom's covalent radius aren't listed. This is the highest beside each site.

| Nearest site | ELF | Fractional position | Distance (Å) | Next nearest | Its distance (Å) |
| --- | --- | --- | --- | --- | --- |
| O5 | 0.88 | 0.433 0.220 0.138 | 0.61 | B6 | 1.75 |
| O12 | 0.88 | 0.833 0.240 0.612 | 0.61 | B2 | 1.75 |
| O13 | 0.88 | 0.533 0.780 0.262 | 0.66 | B5 | 0.73 |
| B4 | 0.88 | 0.367 0.160 0.762 | 0.68 | O8 | 0.71 |
| B2 | 0.88 | 0.933 0.200 0.475 | 0.67 | O11 | 0.72 |
| O17 | 0.88 | 0.767 0.220 0.788 | 0.61 | B4 | 1.68 |
| B1 | 0.88 | 0.167 0.800 0.500 | 0.68 | O16 | 0.72 |
| O9 | 0.88 | 0.133 0.780 0.225 | 0.65 | B5 | 1.75 |
| O1 | 0.88 | 0.367 0.740 0.625 | 0.63 | B1 | 1.72 |
| O7 | 0.88 | 0.833 0.780 0.925 | 0.69 | B3 | 0.70 |
| B5 | 0.88 | 0.333 0.780 0.200 | 0.67 | O9 | 0.70 |
| O6 | 0.88 | 0.000 0.200 0.188 | 0.63 | B6 | 0.74 |
| B3 | 0.88 | 0.633 0.800 0.875 | 0.68 | O4 | 0.71 |
| B6 | 0.88 | 0.033 0.200 0.100 | 0.64 | O14 | 0.75 |
| O3 | 0.88 | 0.767 0.780 0.750 | 0.58 | B3 | 1.70 |
| O15 | 0.88 | 0.967 0.800 0.538 | 0.62 | B1 | 0.76 |
| O2 | 0.88 | 0.533 0.240 0.400 | 0.64 | B2 | 1.69 |
| O14 | 0.88 | 0.833 0.180 0.038 | 0.58 | B6 | 1.71 |
| O16 | 0.88 | 0.200 0.840 0.425 | 0.59 | B1 | 1.77 |
| O10 | 0.88 | 0.567 0.800 0.175 | 0.67 | B5 | 0.73 |
| O11 | 0.88 | 0.100 0.200 0.438 | 0.58 | B2 | 1.68 |
| O18 | 0.87 | 0.367 0.180 0.938 | 0.59 | B4 | 1.78 |
| O8 | 0.87 | 0.167 0.140 0.700 | 0.57 | B4 | 1.77 |
| O4 | 0.87 | 0.500 0.880 0.850 | 0.63 | B3 | 1.70 |
| Sn4 | 0.84 | 0.367 0.460 0.412 | 1.57 | O11 | 2.66 |
| Sn1 | 0.83 | 0.867 0.560 0.300 | 1.54 | O13 | 2.69 |
| Sn3 | 0.82 | 0.233 0.540 0.962 | 1.61 | O7 | 2.82 |
| Sn2 | 0.82 | 0.733 0.440 0.062 | 1.47 | O14 | 2.74 |

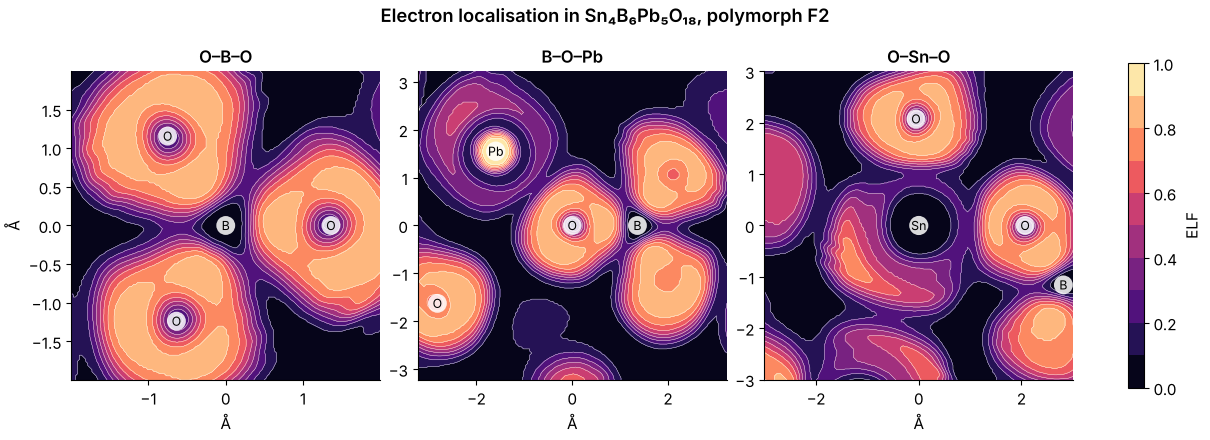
Ordering F2-13 (P1). The electron localisation function of the valence electrons in planes through O–B–O, B–O–Pb and O–Sn–O. Atoms within 0.35 Å of a plane are labelled, and values inside their cores mean nothing. Any specks or ragged edges where the density is low are numerical noise.

VASP averages an electron's electrostatic energy in the smooth density over a small sphere round each nucleus. Between atoms of one element, a lower energy tends to bind the core electrons more tightly. It isn't a core level, which also feels exchange and correlation, and the true shape of the atom's own shells inside its sphere. So calculated core levels can split by more or less. These are VASP's values in eV, with the atoms in order of atomic number.

```
 average (electrostatic) potential at core
       1 -31.1361       2 -31.0553       3 -31.1415       4 -31.1847       5 -31.2234
       6 -31.2442       7-121.0597       8-121.2818       9-121.3092      10-121.2752
      11-121.3173      12-121.3051      13-121.3487      14-121.2082      15-121.2896
      16-121.3350      17-121.2800      18-121.1603      19-121.4284      20-121.5139
      21-121.3718      22-121.4313      23-121.3575      24-121.3633      25 -82.8250
      26 -82.8382      27 -82.9218      28 -82.9144      29 -58.2780      30 -58.0169
      31 -58.2912      32 -57.9478      33 -57.9370
```

| Site | Energy at the core (eV) | Below the element's mean (eV) | Madelung potential of the Bader charges (V) | Of the nominal charges (V) |
| --- | --- | --- | --- | --- |
| Sn1 | -82.825 | -0.05 | -12.95 | -18.17 |
| Sn2 | -82.838 | -0.04 | -12.73 | -17.74 |
| Sn3 | -82.922 | +0.05 | -12.88 | -18.04 |
| Sn4 | -82.914 | +0.04 | -13.27 | -18.83 |
| B1 | -31.136 | -0.03 | -35.28 | -46.46 |
| B2 | -31.055 | -0.11 | -35.16 | -46.41 |
| B3 | -31.142 | -0.02 | -34.92 | -46.00 |
| B4 | -31.185 | +0.02 | -35.07 | -45.94 |
| B5 | -31.223 | +0.06 | -34.47 | -44.90 |
| B6 | -31.244 | +0.08 | -34.47 | -44.85 |
| Pb1 | -58.278 | +0.18 | -11.88 | -17.40 |
| Pb2 | -58.017 | -0.08 | -16.35 | -22.29 |
| Pb3 | -58.291 | +0.20 | -12.04 | -17.71 |
| Pb4 | -57.948 | -0.15 | -16.77 | -22.98 |
| Pb5 | -57.937 | -0.16 | -16.76 | -23.11 |
| O1 | -121.060 | -0.25 | +18.97 | +24.97 |
| O2 | -121.282 | -0.03 | +18.86 | +24.44 |
| O3 | -121.309 | 0.00 | +18.39 | +24.46 |
| O4 | -121.275 | -0.04 | +18.29 | +24.12 |
| O5 | -121.317 | 0.00 | +20.16 | +26.29 |
| O6 | -121.305 | -0.01 | +19.59 | +25.41 |
| O7 | -121.349 | +0.04 | +19.49 | +25.49 |
| O8 | -121.208 | -0.10 | +18.18 | +23.82 |
| O9 | -121.290 | -0.02 | +19.93 | +26.00 |
| O10 | -121.335 | +0.02 | +19.57 | +25.56 |
| O11 | -121.280 | -0.03 | +17.98 | +23.74 |
| O12 | -121.160 | -0.15 | +18.97 | +25.02 |
| O13 | -121.428 | +0.12 | +19.30 | +25.13 |
| O14 | -121.514 | +0.20 | +19.19 | +25.18 |
| O15 | -121.372 | +0.06 | +18.50 | +23.92 |
| O16 | -121.431 | +0.12 | +18.29 | +23.72 |
| O17 | -121.358 | +0.04 | +19.40 | +25.36 |
| O18 | -121.363 | +0.05 | +18.99 | +24.63 |

The Madelung potentials are Ewald sums over point charges at the other nuclei. A higher one binds electrons more tightly, but it leaves out the atom's own charge and the shapes of its neighbours, so it need not follow small shifts. Their energy, E = ½ Σ qV, is -17.90 eV per atom with the Bader charges and -31.38 with the nominal ones.

### Means over the orderings

The weights are scaled to add to one: 0.444, 0.292 and 0.264. The spread is the weighted standard deviation.

| Element | Bader charge (e) | Spread between orderings (e) | Volume (Å³) |
| --- | --- | --- | --- |
| Sn | +1.377 | 0.002 | 26.20 |
| B | +2.368 | 0.003 | 1.90 |
| Pb | +1.421 | 0.002 | 23.72 |
| O | -1.490 | 0.001 | 16.11 |

| Pair | Distance (Å) | Least density (e/Å³) | Orderings that have it |
| --- | --- | --- | --- |
| B–O | 1.376 | 1.396 | F2-6 (P1), F2-1 (P1) and F2-13 (P1) |
| Sn–O | 2.079 | 0.629 | F2-6 (P1), F2-1 (P1) and F2-13 (P1) |
| Pb–O | 2.485 | 0.328 | F2-6 (P1), F2-1 (P1) and F2-13 (P1) |

## Ideal strength of Sn4B6Pb5O18, polymorph F2

The ideal strength is the highest stress that a perfect crystal bears before it gives way. A real one fails at its flaws far sooner, but the ideal strength sets the limit, and shows which bonds go first and whether shear or tension is the easier way to fail.

This polymorph has several orderings, and the values are for one of them: F2-6, 33 atoms in P1, standing for 44% of the weight at 300 K.

The settings and the unstrained structure are those of the elastic constants: VASP with plane waves up to 600 eV and r²SCAN+rVV10, in a cell of 33 atoms with a 4×3×2 k-mesh. There is no spin polarisation or spin–orbit coupling. A load is applied in steps, each to the last one's relaxed cell. One strain is imposed, and the other five and the atoms relax until those stresses match the unstrained cell's, to forces under 10 meV/Å, or 20 after eight points. A relaxation starts from a guess in the open learned potential PET-OMat, where that stays near the start. That guess could break a bond too soon, so where the stress falls by over 3% straight after its highest, the step is done again without it. A load ends once its stress has fallen by about 2% from its highest, or after twelve steps, or at a step that doesn't settle. So only the first peak is found, which may be a slip or a change of structure rather than a fracture. The first pull is across the most widely spaced planes. The shear slides the most widely spaced planes along their shortest repeat, in one sense only. The cell keeps whatever symmetry the load leaves it, so a weaker way of failing that breaks that symmetry, or needs a larger cell, would be missed. The numbers of k-points and of points in the Fourier grids stay as they were, so along a stretch the k-mesh gets finer and the grids coarser.

For each point the listings have VASP's last cycle, its energy in eV and its stress, and then the largest force. The stress is in kbar, in the order xx, yy, zz, xy, yz, zx, and is positive in compression. In the tables it is multiplied by −0.1 and resolved on the load. It is the true stress, and the strain is the engineering one. Normal stresses first have the finite basis's offset taken off, which is 0.186 GPa, with tension positive, times the unstrained volume over the cell's own. The unstrained cell keeps a stress of -0.027 -0.013 -0.041 0.022 -0.019 -0.018 GPa, with tension positive and in the order xx, yy, zz, yz, xz, xy. Indices are the conventional cell's, and Cartesian directions refer to the frame that has x along a and y in the plane of a and b. The unstrained cell's last point was:

```
DAV:  14    -0.586508357324E+03   -0.99317E-08   -0.79682E-08  2664   0.459E-03
   1 F= -.58650836E+03 E0= -.58650836E+03  d E =-.810082E-45
  in kB      -1.58637    -1.72229    -1.44314     0.18086    -0.21874     0.18556
```

The last point's cell, and its atoms' positions in Å and forces in eV/Å, follow. The atoms are in the order 6 B, 18 O, 4 Sn and 5 Pb.

(This output is printed above, under “Elastic constants of Sn4B6Pb5O18, polymorph F2”.)

Gaps are followed on the k-mesh alone, whose points are in the calculated cell's reciprocal vectors, so the true one may be smaller.

The levels, in eV, are:

```
on the mesh  k = 0.0000 0.3333 0.0000  highest filled 2.3497  lowest empty 5.3799
on the mesh  k = 0.2500 0.3333 0.5000  highest filled 1.9362  lowest empty 4.5122
```

The gap is 4.5122 − 2.3497 = 2.1625 eV.

### The pull across (0 0 1)

In Cartesian axes the pull is along (0.00, 0.00, 1.00). Each step adds a strain of 4% to the last cell.

Step 1:

```
point 1
DAV:  11    -0.585900458927E+03    0.67845E-06   -0.54316E-06  4592   0.309E-02
   1 F= -.58590046E+03 E0= -.58590046E+03  d E =-.608794E-77
  in kB     -34.27850   -22.82451   -90.78796     1.84779   -11.51141     0.23415
  largest force 1475.5 meV/Å
point 2
DAV:  13    -0.586330581563E+03    0.52074E-06   -0.59882E-06  4248   0.295E-02
   1 F= -.58633058E+03 E0= -.58633058E+03  d E =-.158214E-41
  in kB      -4.35998    -6.30952   -31.69481    -0.30931    -2.76704     1.09757
  largest force 151.5 meV/Å
point 3
DAV:  14    -0.586375954483E+03   -0.10649E-05   -0.10368E-05  4632   0.351E-02
   1 F= -.58637595E+03 E0= -.58637595E+03  d E =-.873499E-34
  in kB      -4.94224    -0.86369   -26.26567     0.02538    -0.38515    -0.75366
  largest force 377.8 meV/Å
point 4
DAV:  14    -0.586388446638E+03    0.30001E-06   -0.62075E-06  4416   0.310E-02
   1 F= -.58638845E+03 E0= -.58638845E+03  d E =-.155000E-24
  in kB      -7.42428    -1.28807   -26.53197     0.28710    -1.08979    -1.03303
  largest force 362.1 meV/Å
point 5
DAV:  13    -0.586397957914E+03    0.12281E-05   -0.33237E-06  3856   0.263E-02
   1 F= -.58639796E+03 E0= -.58639796E+03  d E =-.663789E-31
  in kB       0.08358    -1.48489   -21.93251     0.54850    -0.49571     0.60134
  largest force 130.4 meV/Å
point 6
DAV:  14    -0.586408284354E+03    0.52737E-06   -0.53747E-06  4440   0.277E-02
   1 F= -.58640828E+03 E0= -.58640828E+03  d E =-.112372E-21
  in kB      -4.43891    -2.30415   -21.54963     0.23068     0.59017    -0.01418
  largest force 229.3 meV/Å
point 7
DAV:  14    -0.586412425750E+03    0.10822E-06   -0.28202E-06  3600   0.299E-02
   1 F= -.58641243E+03 E0= -.58641243E+03  d E =-.344913E-17
  in kB      -5.69486    -2.30565   -21.75543    -0.10575     0.49934    -0.35785
  largest force 184.0 meV/Å
point 8
DAV:  14    -0.586415742205E+03   -0.17437E-06   -0.37995E-06  3656   0.334E-02
   1 F= -.58641574E+03 E0= -.58641574E+03  d E =-.385262E-41
  in kB      -4.55307    -2.12799   -22.40471     0.05901    -0.27026    -0.90072
  largest force 199.3 meV/Å
point 9
DAV:  11    -0.586417006308E+03    0.22645E-06   -0.39076E-06  4208   0.377E-02
   1 F= -.58641701E+03 E0= -.58641701E+03  d E =-.767363E-17
  in kB       1.12138    -1.21910   -19.81690     0.15430    -0.28823     0.91146
  largest force 179.6 meV/Å
point 10
DAV:  14    -0.586419144968E+03   -0.14163E-06   -0.29412E-06  3792   0.355E-02
   1 F= -.58641914E+03 E0= -.58641914E+03  d E =-.278399E-47
  in kB      -3.73664    -1.72086   -20.97106     0.18383     0.14495     0.55768
  largest force 187.8 meV/Å
point 11
DAV:  13    -0.586419200097E+03    0.85164E-06   -0.47715E-06  4272   0.296E-02
   1 F= -.58641920E+03 E0= -.58641920E+03  d E =-.104849E-45
  in kB      -2.36593    -2.00181   -20.83204     0.30084     0.19235    -0.38946
  largest force 165.5 meV/Å
point 12
DAV:  11    -0.586419584749E+03    0.18397E-06   -0.28501E-06  3608   0.249E-02
   1 F= -.58641958E+03 E0= -.58641958E+03  d E =-.413606E-43
  in kB      -1.83311    -1.87726   -20.86463    -0.37166    -0.12849    -0.01838
  largest force 175.0 meV/Å
point 13
DAV:  13    -0.586420204007E+03   -0.21957E-06   -0.23424E-06  3528   0.233E-02
   1 F= -.58642020E+03 E0= -.58642020E+03  d E =-.221547E-43
  in kB      -0.96531    -1.62668   -20.51813     0.29739    -0.33942     0.40363
  largest force 108.1 meV/Å
point 14
DAV:  12    -0.586420794584E+03    0.13856E-05   -0.11824E-05  5456   0.479E-02
   1 F= -.58642079E+03 E0= -.58642079E+03  d E =-.681133E-46
  in kB      -3.86505    -1.81819   -21.00835     0.38143     0.02014     0.61813
  largest force 139.3 meV/Å
point 15
DAV:  11    -0.586422028608E+03    0.62434E-06   -0.18638E-06  3440   0.311E-02
   1 F= -.58642203E+03 E0= -.58642203E+03  d E =-.124451E-44
  in kB      -1.96423    -1.68432   -20.57949     0.04531     0.00448    -0.09728
  largest force 84.9 meV/Å
point 16
DAV:  10    -0.586422131515E+03   -0.12515E-05   -0.11806E-05  5152   0.303E-02
   1 F= -.58642213E+03 E0= -.58642213E+03  d E =-.589533E-43
  in kB      -1.29936    -1.77322   -20.29275     0.11315    -0.06611    -0.00356
  largest force 39.0 meV/Å
point 17
DAV:  10    -0.586422354379E+03    0.70611E-06   -0.11233E-05  4856   0.287E-02
   1 F= -.58642235E+03 E0= -.58642235E+03  d E =-.137779E-43
  in kB      -1.72239    -1.71885   -20.48165     0.12160     0.01755     0.15905
  largest force 15.8 meV/Å
point 18
DAV:  10    -0.586422362438E+03   -0.41805E-06   -0.36705E-06  3432   0.235E-02
   1 F= -.58642236E+03 E0= -.58642236E+03  d E =-.317804E-43
  in kB      -1.45504    -1.63777   -20.30900     0.17605    -0.01723     0.23459
  largest force 33.3 meV/Å
```

The last point's cell, positions and forces are:

```
  volume of cell :      527.85
      direct lattice vectors                 reciprocal lattice vectors
     4.966806012  0.040623153  0.016399665     0.201936518 -0.062231843 -0.027528351
     2.433853924  7.958647075 -0.137941163    -0.000963976  0.125611534 -0.019198812
     2.455920068  2.060463970 13.357627939    -0.000257880  0.001373566  0.074699127

 POSITION                                       TOTAL-FORCE (eV/Angst)
 -----------------------------------------------------------------------------------
      5.21203      7.20677      5.93425         0.000781      0.000964      0.012945
      5.13969      2.70806      6.98342        -0.001426      0.000521      0.011985
      2.83457      6.56108      1.48303        -0.005504      0.000681      0.017568
      2.62528      1.92450      2.52688        -0.001765     -0.005316     -0.005549
      7.68096      7.92579     10.41559        -0.000971      0.000062      0.000552
      2.74111      3.28764     11.35348         0.009060      0.002003      0.002171
      4.78895      7.13201      4.61570        -0.005332      0.004501     -0.024558
      5.72651      2.86447      8.22106        -0.003493     -0.005727     -0.000593
      6.99271      6.87922      2.58591        -0.003317      0.001016      0.006978
      4.20133      6.57270      1.62802         0.024364     -0.002633      0.009824
      6.35014      3.18857     11.13734        -0.012741     -0.005059     -0.006749
      3.57627      3.28742     10.25819        -0.010131      0.001499      0.006637
      2.27136      6.30660      0.25492        -0.016233     -0.001887     -0.029015
      3.25377      2.09221      3.73177         0.001511      0.010357      0.000741
      4.05254      7.82434     10.66334        -0.019506      0.001352     -0.003013
      6.78503      8.17943     11.43191         0.011454     -0.004056     -0.006709
      3.79215      2.41374      6.88293        -0.009172     -0.013222      0.002666
      5.83637      2.81748      5.80821         0.013242      0.003231     -0.015638
      7.24175      7.81911      9.10589         0.007400     -0.001983      0.015688
      3.19859      3.34965     12.64381         0.003079      0.001600     -0.004763
      6.52205      6.96942      6.22170         0.011969     -0.008537      0.017251
      4.30261      7.58919      6.90596         0.001497     -0.001713      0.007446
      1.25535      1.72540      2.47645         0.006269      0.003569     -0.005837
      3.29769      1.95373      1.32424        -0.009458      0.007683      0.003659
      5.30515      4.29342      9.69865         0.003183     -0.000970      0.000180
      5.34413      5.75982      3.16281         0.002288      0.002887     -0.003425
      5.24158      6.98816     12.12458         0.004217      0.002010      0.000015
      7.80293      6.36214      7.72958        -0.003924     -0.001146     -0.010010
      5.27785      2.06602     13.14605         0.002332     -0.001221     -0.002550
      2.83023      3.68899      5.27763         0.003164      0.006447     -0.003509
      5.17172      9.29090      8.63259        -0.002205     -0.003718      0.000794
      5.24305      2.93681      0.84577         0.000864      0.004993      0.001000
      5.22873      0.74191      4.41282        -0.001497      0.001814      0.003820
 -----------------------------------------------------------------------------------
    total drift:                               -0.001354      0.004745     -0.005111
```

The levels, in eV, are:

```
on the mesh  k = 0.0000 0.3333 0.0000  highest filled 2.3088  lowest empty 5.4271
on the mesh  k = 0.5000 0.0000 0.0000  highest filled 1.5109  lowest empty 4.6005
```

The gap is 4.6005 − 2.3088 = 2.2917 eV.

Step 2:

```
point 1
DAV:  13    -0.585543817127E+03   -0.10717E-05   -0.75801E-07  3664   0.167E-02
   1 F= -.58554382E+03 E0= -.58554382E+03  d E =-.108019E-28
  in kB     -34.85668   -20.99816  -112.40833     1.23324    -7.18919    -1.15463
  largest force 1468.3 meV/Å
point 2
DAV:  12    -0.585966802808E+03   -0.43562E-06   -0.16176E-05  5360   0.456E-02
   1 F= -.58596680E+03 E0= -.58596680E+03  d E =-.289466E-42
  in kB      -4.53261    -6.63665   -53.66476    -0.21140    -2.47936     1.11068
  largest force 159.5 meV/Å
point 3
DAV:  14    -0.585995965434E+03    0.65136E-06   -0.28951E-06  3864   0.291E-02
   1 F= -.58599597E+03 E0= -.58599597E+03  d E =-.247635E-39
  in kB      -2.23242    -0.60078   -49.98874     0.29202     0.22506    -0.04184
  largest force 112.1 meV/Å
point 4
DAV:  11    -0.586000453217E+03   -0.14777E-05   -0.53177E-06  4552   0.298E-02
   1 F= -.58600045E+03 E0= -.58600045E+03  d E =-.204389E-30
  in kB      -1.71598    -1.34037   -49.76042     0.25052    -0.27318     0.19628
  largest force 82.7 meV/Å
point 5
DAV:  10    -0.586001972146E+03    0.35998E-07   -0.11302E-05  5408   0.344E-02
   1 F= -.58600197E+03 E0= -.58600197E+03  d E =-.127770E-31
  in kB      -1.37180    -1.63716   -48.94779     0.17512    -0.07390     0.27566
  largest force 39.6 meV/Å
point 6
DAV:  11    -0.586002503132E+03   -0.28643E-06   -0.27667E-06  3576   0.259E-02
   1 F= -.58600250E+03 E0= -.58600250E+03  d E =-.356905E-31
  in kB      -1.97282    -1.80207   -48.62690     0.13595     0.21792     0.21429
  largest force 18.8 meV/Å
point 7
DAV:  13    -0.586001542863E+03    0.65260E-06   -0.18489E-06  3432   0.293E-02
   1 F= -.58600154E+03 E0= -.58600154E+03  d E =-.366402E-30
  in kB      -2.88461    -1.78647   -48.60744     0.16906     0.44846     0.12629
  largest force 96.7 meV/Å
point 8
DAV:  11    -0.586002568482E+03   -0.11017E-05   -0.56917E-06  4344   0.353E-02
   1 F= -.58600257E+03 E0= -.58600257E+03  d E =-.326389E-30
  in kB      -1.57935    -1.60447   -48.46570     0.15212     0.13086     0.13193
  largest force 10.7 meV/Å
point 9
DAV:  10    -0.586002652885E+03   -0.14452E-05   -0.10056E-05  4664   0.248E-02
   1 F= -.58600265E+03 E0= -.58600265E+03  d E =-.559061E-30
  in kB      -1.54122    -1.76492   -48.51899     0.18605     0.19252     0.18143
  largest force 14.3 meV/Å
```

The last point's cell, positions and forces are:

```
  volume of cell :      530.15
      direct lattice vectors                 reciprocal lattice vectors
     4.876167830  0.039564931  0.021746505     0.205719388 -0.063689020 -0.027701503
     2.389060858  7.833021055 -0.267180426    -0.000960386  0.127396921 -0.016437046
     2.425957781  1.806778554 13.861868821    -0.000341244  0.002555426  0.071866988

 POSITION                                       TOTAL-FORCE (eV/Angst)
 -----------------------------------------------------------------------------------
      5.16510      6.98588      6.05241        -0.002647     -0.000013     -0.002040
      4.99868      2.53104      7.26300         0.005474      0.002170     -0.002406
      2.82932      6.42357      1.42127        -0.001502     -0.000723     -0.003658
      2.54164      1.86515      2.61621         0.003414      0.000477     -0.002856
      7.60805      7.63093     10.69538        -0.001858     -0.000561     -0.000622
      2.63797      3.04850     11.75436         0.001680     -0.001990      0.002885
      4.78405      6.96738      4.71117        -0.002392      0.001405     -0.005143
      5.56545      2.64238      8.51918         0.000192      0.007529     -0.011904
      6.89614      6.69264      2.54538         0.000480     -0.002212     -0.002515
      4.18984      6.37730      1.59664        -0.002150      0.003195     -0.000433
      6.15954      2.86529     11.55138         0.006901      0.003289     -0.005821
      3.42451      3.15263     10.62618         0.001348     -0.006665      0.002807
      2.30205      6.28060      0.15112         0.003107     -0.002879      0.005645
      3.14757      1.97323      3.84170         0.001365      0.003996     -0.000125
      4.05553      7.45751     10.96272         0.003861      0.003193      0.001457
      6.71192      7.91707     11.71038        -0.002025     -0.002899     -0.000717
      3.65791      2.20842      7.14281         0.004204      0.006182     -0.002497
      5.67515      2.72210      6.08247        -0.001586     -0.000115      0.007494
      7.19282      7.56505      9.36976         0.000938      0.001664     -0.003719
      3.10600      3.10820     13.04084        -0.000384     -0.001321     -0.001964
      6.45394      6.69144      6.37435         0.005681     -0.000555      0.002856
      4.24707      7.36629      7.02102        -0.004655     -0.001247     -0.001820
      1.17788      1.61690      2.54298         0.001670      0.004749      0.000081
      3.19049      2.00729      1.40567        -0.001535     -0.006434      0.004187
      5.21754      4.04499     10.07505        -0.002080      0.003397     -0.001341
      5.26316      5.59954      3.20086        -0.001909      0.000915     -0.001403
      5.22080      6.70420     12.48452        -0.002183     -0.002943     -0.002605
      7.71170      6.13206      7.92570        -0.006977     -0.002807     -0.000923
      5.18806      1.83623     13.62653        -0.002836     -0.003895      0.013422
      2.78479      3.52760      5.49971         0.001284     -0.000165     -0.004284
      5.07958      8.99789      8.80768        -0.002019     -0.000643      0.010109
      5.17682      2.89196      0.87996        -0.000951     -0.005364      0.000183
      5.13621      0.66395      4.52889        -0.001908      0.001267      0.007669
 -----------------------------------------------------------------------------------
    total drift:                                0.002837      0.000718      0.013485
```

The levels, in eV, are:

```
on the mesh  k = 0.0000 0.3333 0.0000  highest filled 2.1642  lowest empty 5.2841
on the mesh  k = 0.5000 0.0000 0.0000  highest filled 1.5049  lowest empty 4.5596
```

The gap is 4.5596 − 2.1642 = 2.3954 eV.

Step 3:

```
point 1
DAV:  11    -0.584751737792E+03   -0.14750E-05   -0.58843E-06  4616   0.301E-02
   1 F= -.58475174E+03 E0= -.58475174E+03  d E =-.298954E-50
  in kB     -34.62587   -19.89290  -139.51321     0.86565    -3.39484    -1.76563
  largest force 1438.0 meV/Å
point 2
DAV:  13    -0.585176682028E+03    0.54796E-06   -0.88889E-06  4712   0.265E-02
   1 F= -.58517668E+03 E0= -.58517668E+03  d E =-.118202E-79
  in kB      -3.32459    -5.95204   -79.83477    -0.29359    -2.12221     1.31805
  largest force 162.1 meV/Å
point 3
DAV:  13    -0.585196709097E+03    0.20593E-06   -0.13584E-05  5728   0.405E-02
   1 F= -.58519671E+03 E0= -.58519671E+03  d E =-.751485E-81
  in kB      -1.60854    -0.83031   -77.96612     0.32486     0.36224    -0.21662
  largest force 82.3 meV/Å
point 4
DAV:  12    -0.585199174581E+03    0.42511E-06   -0.31975E-06  3904   0.311E-02
   1 F= -.58519917E+03 E0= -.58519917E+03  d E =-.332051E-71
  in kB      -1.61716    -1.24380   -77.91366     0.54645     0.05066    -0.15191
  largest force 121.1 meV/Å
point 5
DAV:  12    -0.585201297334E+03    0.18266E-06   -0.29170E-06  3624   0.217E-02
   1 F= -.58520130E+03 E0= -.58520130E+03  d E =-.861976E-71
  in kB      -1.45398    -1.63556   -77.49969     0.06156     0.09044     0.18224
  largest force 38.3 meV/Å
point 6
DAV:  10    -0.585201571205E+03   -0.24740E-06   -0.76712E-06  4512   0.269E-02
   1 F= -.58520157E+03 E0= -.58520157E+03  d E =-.439458E-68
  in kB      -1.70710    -1.69754   -77.10710     0.23045     0.22271     0.08144
  largest force 15.9 meV/Å
point 7
DAV:  10    -0.585201942646E+03   -0.77031E-07   -0.23193E-06  3408   0.251E-02
   1 F= -.58520194E+03 E0= -.58520194E+03  d E =-.753169E-64
  in kB      -1.65786    -1.73690   -77.13436     0.19569     0.26814     0.07883
  largest force 13.2 meV/Å
point 8
DAV:  10    -0.585202072858E+03    0.66531E-07   -0.10906E-05  5368   0.308E-02
   1 F= -.58520207E+03 E0= -.58520207E+03  d E =-.992651E-63
  in kB      -1.94961    -1.72699   -77.16671     0.24385     0.31416     0.05203
  largest force 43.2 meV/Å
point 9
DAV:   9    -0.585202094606E+03    0.11362E-05   -0.55239E-06  4128   0.298E-02
   1 F= -.58520209E+03 E0= -.58520209E+03  d E =-.231131E-62
  in kB      -1.55972    -1.61880   -77.02164     0.17863     0.22692     0.09663
  largest force 13.1 meV/Å
```

The last point's cell, positions and forces are:

```
  volume of cell :      533.20
      direct lattice vectors                 reciprocal lattice vectors
     4.805493697  0.037529030  0.031473156     0.208786549 -0.065192664 -0.027827839
     2.352235877  7.690566967 -0.368456015    -0.000919164  0.129628884 -0.014228226
     2.418000846  1.597601667 14.399038963    -0.000479882  0.003459562  0.069145820

 POSITION                                       TOTAL-FORCE (eV/Angst)
 -----------------------------------------------------------------------------------
      5.11158      6.75329      6.22211         0.001071      0.000107      0.002070
      4.91388      2.38895      7.56559         0.001278     -0.001920      0.002230
      2.82574      6.28633      1.39787         0.001720     -0.000475      0.000171
      2.48690      1.81198      2.70417         0.000509     -0.000125     -0.003016
      7.55293      7.34988     11.04215        -0.000285     -0.000379      0.000792
      2.59051      2.84184     12.17854        -0.000295      0.000457      0.001653
      4.79926      6.78637      4.85641         0.000497      0.001716     -0.002179
      5.46877      2.46452      8.83679        -0.001196      0.000763     -0.004202
      6.80873      6.54157      2.53595         0.000635      0.002428      0.000882
      4.17392      6.18397      1.61450        -0.002521     -0.001529      0.000151
      6.04062      2.63634     11.99565        -0.002251     -0.003571      0.000831
      3.34381      2.98883     11.02922        -0.001722      0.004046     -0.002447
      2.33948      6.21471      0.09977         0.002173      0.001153      0.001358
      3.07720      1.87800      3.94316        -0.000272      0.002006     -0.000104
      4.05633      7.14512     11.33643        -0.001749     -0.004034      0.001096
      6.64960      7.64994     12.05753         0.001452      0.002559     -0.000178
      3.57678      2.05293      7.43640        -0.000372     -0.003892     -0.000611
      5.57066      2.64033      6.38521         0.000969      0.000317      0.000416
      7.16693      7.30697      9.70225         0.001964     -0.000252      0.001447
      3.06713      2.89851     13.46351        -0.001801      0.002231     -0.000849
      6.36056      6.37649      6.60889        -0.001702     -0.011866      0.005325
      4.16972      7.15573      7.16712        -0.003658      0.004673     -0.002022
      1.12518      1.54419      2.61681        -0.000254      0.000737      0.001080
      3.11472      2.02291      1.49071        -0.002776      0.002092      0.005350
      5.15914      3.83388     10.47096         0.000655      0.000287     -0.000287
      5.20692      5.44638      3.26696         0.003165     -0.003523     -0.000948
      5.19325      6.43704     12.90359         0.006082      0.002786      0.001329
      7.63956      5.90519      8.17787         0.004730     -0.004365      0.006292
      5.12498      1.65275     14.08764        -0.001189     -0.000433     -0.005130
      2.76355      3.38247      5.74580        -0.002121     -0.000395     -0.000396
      5.01218      8.71594      9.00748        -0.002555      0.000491     -0.007952
      5.12202      2.83465      0.92043        -0.001683      0.002440     -0.000418
      5.06194      0.61246      4.61979         0.001501      0.005467     -0.001732
 -----------------------------------------------------------------------------------
    total drift:                                0.000500     -0.000151     -0.003641
```

The levels, in eV, are:

```
on the mesh  k = 0.0000 0.3333 0.0000  highest filled 2.0126  lowest empty 5.0882
on the mesh  k = 0.5000 0.0000 0.0000  highest filled 1.4827  lowest empty 4.4891
```

The gap is 4.4891 − 2.0126 = 2.4765 eV.

Step 4:

```
point 1
DAV:  13    -0.583582894109E+03   -0.99106E-06   -0.86343E-07  3648   0.176E-02
   1 F= -.58358289E+03 E0= -.58358289E+03  d E =-.170371E-77
  in kB     -34.36246   -18.84068  -165.14275     0.63722    -0.30806    -2.41747
  largest force 1414.8 meV/Å
point 2
DAV:  17    -0.584037300297E+03    0.20606E-06   -0.19056E-06  3656   0.226E-02
   1 F= -.58403730E+03 E0= -.58403730E+03  d E =-.141409-140
  in kB      -2.35186    -5.20957  -101.16931     0.31754    -2.38715     1.40819
  largest force 166.9 meV/Å
point 3
DAV:  15    -0.584078849295E+03   -0.76960E-06   -0.39254E-06  3864   0.257E-02
   1 F= -.58407885E+03 E0= -.58407885E+03  d E =-.830300-137
  in kB      -4.34529    -0.74827   -97.66642     1.80748    -0.09555    -0.42130
  largest force 375.8 meV/Å
point 4
DAV:  14    -0.584107100372E+03   -0.99656E-06   -0.41130E-06  4128   0.273E-02
   1 F= -.58410710E+03 E0= -.58410710E+03  d E =-.364567-132
  in kB      -6.44261     0.46973   -97.10062     0.83476     2.14130    -0.67527
  largest force 489.2 meV/Å
point 5
DAV:  14    -0.584131267151E+03    0.12802E-05   -0.84215E-06  4624   0.417E-02
   1 F= -.58413127E+03 E0= -.58413127E+03  d E =-.269709E-12
  in kB      -3.93201    -0.62338   -93.98211    -1.84139     2.75653    -0.46008
  largest force 241.7 meV/Å
point 6
DAV:  14    -0.584155011389E+03    0.12518E-06   -0.67717E-06  5296   0.302E-02
   1 F= -.58415501E+03 E0= -.58415501E+03  d E =-.185348E-15
  in kB      -6.37664    -2.87455   -89.03411    -0.03145     0.23147    -0.15928
  largest force 433.3 meV/Å
point 7
DAV:  15    -0.584113436980E+03    0.64829E-07   -0.32845E-06  3848   0.305E-02
   1 F= -.58411344E+03 E0= -.58411344E+03  d E =-.892209E-21
  in kB      -0.81003    -2.78374   -83.26915     1.94564    -2.55731     0.52608
  largest force 969.4 meV/Å
point 8
DAV:  15    -0.584159964279E+03   -0.16458E-06   -0.18996E-06  3624   0.193E-02
   1 F= -.58415996E+03 E0= -.58415996E+03  d E =-.210672E-15
  in kB       3.24654    -0.48213   -85.56684    -0.52691    -0.31760     1.22544
  largest force 309.0 meV/Å
point 9
DAV:  12    -0.584176922176E+03    0.67927E-06   -0.11931E-05  5360   0.305E-02
   1 F= -.58417692E+03 E0= -.58417692E+03  d E =-.758061E-16
  in kB      -3.14678    -1.62280   -89.51495     0.80954     0.52061    -0.03617
  largest force 266.5 meV/Å
point 10
DAV:  14    -0.584187166603E+03   -0.77326E-06   -0.65485E-06  4664   0.411E-02
   1 F= -.58418717E+03 E0= -.58418717E+03  d E =-.299389E-20
  in kB      -3.42951    -1.95244   -88.45991     0.33252     0.29619    -0.30214
  largest force 282.6 meV/Å
point 11
DAV:  13    -0.584194436076E+03   -0.15706E-05   -0.10081E-05  4976   0.487E-02
   1 F= -.58419444E+03 E0= -.58419444E+03  d E =-.121906E-21
  in kB      -3.95295    -2.95318   -87.57301     1.18483    -0.01766    -0.78759
  largest force 323.5 meV/Å
point 12
DAV:  15    -0.584200361182E+03   -0.18061E-06   -0.51011E-06  4560   0.245E-02
   1 F= -.58420036E+03 E0= -.58420036E+03  d E =-.161496E-22
  in kB      -0.92972    -2.48647   -86.80540    -0.04449    -0.82751     0.16622
  largest force 164.6 meV/Å
point 13
DAV:  14    -0.584206297318E+03   -0.74452E-06   -0.12514E-05  6176   0.315E-02
   1 F= -.58420630E+03 E0= -.58420630E+03  d E =-.509451E-31
  in kB      -1.94857    -1.59655   -86.47895     0.77815     1.01234    -0.09337
  largest force 309.1 meV/Å
point 14
DAV:  14    -0.584202884798E+03   -0.30122E-07   -0.23604E-06  3768   0.227E-02
   1 F= -.58420288E+03 E0= -.58420288E+03  d E =-.203368E-29
  in kB       0.38503    -0.22634   -83.32332    -0.98364     1.14770     1.01239
  largest force 298.8 meV/Å
point 15
DAV:  13    -0.584214388691E+03   -0.90043E-06   -0.50384E-06  4224   0.357E-02
   1 F= -.58421439E+03 E0= -.58421439E+03  d E =-.578358E-27
  in kB      -1.25106    -1.76250   -84.90868     0.34186     0.35078     0.41224
  largest force 98.4 meV/Å
point 16
DAV:  14    -0.584221601472E+03   -0.14530E-05   -0.12381E-05  5784   0.361E-02
   1 F= -.58422160E+03 E0= -.58422160E+03  d E =-.376410E-28
  in kB      -0.86599    -1.62516   -83.85162     0.12551     0.58115     0.46884
  largest force 104.4 meV/Å
point 17
DAV:  13    -0.584227569934E+03    0.80908E-06   -0.30288E-06  3720   0.624E-02
   1 F= -.58422757E+03 E0= -.58422757E+03  d E =-.322132E-29
  in kB      -1.60390    -1.75924   -82.72738    -0.06240    -0.20267     0.68625
  largest force 271.8 meV/Å
point 18
DAV:  17    -0.584235461936E+03    0.45604E-06   -0.21410E-06  3440   0.219E-02
   1 F= -.58423546E+03 E0= -.58423546E+03  d E =-.153977E-25
  in kB      -2.52515    -1.78448   -80.31177     0.53820     0.03847     0.84342
  largest force 215.2 meV/Å
```

The last point's cell, positions and forces are:

```
  volume of cell :      523.46
      direct lattice vectors                 reciprocal lattice vectors
     4.700662962  0.078509321  0.015559257     0.213989834 -0.069781956 -0.026707747
     2.370350057  7.448058099 -0.468375313    -0.002200294  0.134187053 -0.012345869
     2.326960439  1.413682630 14.950580861    -0.000291633  0.004276467  0.066528054

 POSITION                                       TOTAL-FORCE (eV/Angst)
 -----------------------------------------------------------------------------------
      5.12985      6.40497      6.48341         0.003359     -0.015241     -0.015454
      4.77452      2.32404      8.01267        -0.002326      0.001077      0.013602
      2.78190      5.96702      1.47268        -0.112166      0.014145      0.071682
      2.50142      1.74680      2.39279         0.036025      0.022464     -0.032929
      7.24460      7.01587     11.48209        -0.002431     -0.029533      0.078361
      2.53761      2.72558     12.56159        -0.003058      0.017845      0.022641
      4.85085      6.49337      5.11869        -0.006347     -0.002305      0.015156
      5.34756      2.33978      9.28966        -0.001935      0.012626     -0.012592
      6.47791      6.53726      2.36537         0.030570     -0.028022      0.004419
      3.89170      5.40423      2.02854         0.180839     -0.019793      0.114920
      5.88927      2.49250     12.40216        -0.024130      0.002428     -0.018901
      3.21621      2.96387     11.38558         0.022077      0.014586     -0.029432
      2.60202      6.04990      0.10514        -0.099692     -0.009404     -0.119852
      3.05752      1.87214      3.62826        -0.013186      0.025931     -0.012690
      8.18660      6.57751     12.37209        -0.039585      0.030824      0.002945
      6.08255      7.53565     12.06408         0.057100     -0.072628     -0.052319
      3.45340      1.93672      7.89979         0.014739      0.005031      0.000737
      5.37619      2.72246      6.85955         0.007372      0.007966      0.000068
      7.36183      6.98726     10.09582         0.015603      0.003496     -0.030783
      3.04929      2.80530     13.82902        -0.005205      0.019168     -0.038803
      6.31463      5.86742      6.92399         0.001442      0.007102     -0.009292
      4.20078      6.84724      7.43940         0.003420     -0.006044     -0.013053
      1.16051      1.38758      2.26337        -0.020462      0.012943      0.016235
      3.10491      2.01011      1.16689        -0.007266     -0.025666      0.039296
      5.06516      3.75776     10.86521        -0.006336     -0.009067      0.019001
      5.32059      5.16570      3.53799         0.003605      0.015881      0.005908
      5.22280      6.12783     13.37995        -0.044219      0.023331     -0.023583
      2.97284      5.53052      8.48715        -0.000346     -0.000931      0.008003
      4.97123      1.54343     14.43616         0.019035     -0.005150      0.017052
      2.66477      3.22310      6.13943        -0.001449     -0.015568     -0.003928
      4.99767      8.36192      9.34772        -0.013799      0.003934      0.004722
      5.05641      2.98056      0.70103        -0.013137      0.010941      0.002974
      4.94192      0.79107      4.26772         0.021890     -0.012365     -0.024110
 -----------------------------------------------------------------------------------
    total drift:                               -0.007969     -0.005070      0.010070
```

The levels, in eV, are:

```
on the mesh  k = 0.0000 0.3333 0.0000  highest filled 2.0333  lowest empty 4.9637
on the mesh  k = 0.5000 0.0000 0.0000  highest filled 1.6394  lowest empty 4.6051
```

The gap is 4.6051 − 2.0333 = 2.5718 eV.

The table follows the longest of each kind of bond that the unstrained crystal has, which are the contacts within 1.2 times an atom's nearest distance and under 1 Å longer than the sum of the covalent radii, or else under 1.1 times that sum, counting only a cation's distances to anions. Together, the steps are:

| strain (%) | stress (GPa) | energy (meV/atom) | volume (Å³/atom) | space group | gap on the mesh (eV) | longest B–O (Å) | longest Pb–O (Å) | longest Sn–O (Å) |
| --- | --- | --- | --- | --- | --- | --- | --- | --- |
| 0.00 | -0.041 | 0.00 | 15.940 | P1 | 2.163 | 1.386 | 2.763 | 2.096 |
| 4.00 | 1.846 | 2.61 | 15.996 | P1 | 2.292 | 1.387 | 2.844 | 2.100 |
| 8.19 | 4.668 | 15.32 | 16.065 | P1 | 2.395 | 1.394 | 2.978 | 2.123 |
| 12.56 | 7.519 | 39.58 | 16.158 | P1 | 2.477 | 1.401 | 3.222 | 2.154 |
| 17.11 | 7.845 | 68.88 | 15.862 | P1 | 2.572 | 1.421 | 4.048 | 2.163 |

At step 4 the atoms were still moving when the relaxation stopped, with a force of 215 meV/Å, so that row is no relaxed state. In the relaxed steps the other five stresses stay within 0.045 GPa of the unstrained cell's. The first step's rise in stress over its strain is 47.2 GPa. The work of a step is the mean of stress times volume at its two ends, times its logarithmic strain, summed over the components. Up to step 3 that comes to 40.5 meV per atom, against a rise in energy of 39.6.

The stress was at its highest in the last relaxed step, and the next step did not settle, so that stress, 7.52 GPa at a strain of 12.6%, is only a lower bound on this path's strength.

### The shear on (0 0 −1) along [1 0 0]

In Cartesian axes the plane's normal is (0.00, 0.00, -1.00), and the side that it faces slides along (1.00, 0.00, 0.00). Each step adds a strain of 5.3% to the last cell.

Step 1:

```
point 1
DAV:  11    -0.586064245408E+03    0.13399E-05   -0.59175E-06  4608   0.303E-02
   1 F= -.58606425E+03 E0= -.58606425E+03  d E =-.248682E-14
  in kB      -0.99368    -1.15012     2.80183    -3.83736    -3.73697    50.48611
  largest force 1058.0 meV/Å
point 2
DAV:  17    -0.586334333874E+03   -0.21999E-06   -0.20508E-06  3536   0.247E-02
   1 F= -.58633433E+03 E0= -.58633433E+03  d E =-.519303E-73
  in kB      -2.97296    -2.35342    -1.71219    -0.10832    -1.31668    17.74690
  largest force 144.3 meV/Å
point 3
DAV:  33    -0.586337503440E+03    0.62602E-07   -0.95906E-07  2952   0.187E-02
   1 F= -.58633750E+03 E0= -.58633750E+03  d E =-.151804E-67
  in kB      -3.66007    -1.64156    -2.86902     0.20042     1.01956    15.68936
  largest force 383.0 meV/Å
point 4
DAV:  17    -0.586352214103E+03   -0.86491E-06   -0.57949E-06  4392   0.378E-02
   1 F= -.58635221E+03 E0= -.58635221E+03  d E =-.363322E-76
  in kB      -4.19171    -1.26200    -2.65502     0.00727     0.06454    17.21191
  largest force 210.0 meV/Å
point 5
DAV:  16    -0.586350448020E+03   -0.29732E-06   -0.13007E-06  3424   0.269E-02
   1 F= -.58635045E+03 E0= -.58635045E+03  d E =-.353012E-80
  in kB      -3.45927    -2.40323    -4.47872     0.22729    -1.83374    17.15088
  largest force 409.5 meV/Å
point 6
DAV:  15    -0.586362826109E+03    0.42492E-06   -0.38878E-06  3720   0.383E-02
   1 F= -.58636283E+03 E0= -.58636283E+03  d E =-.238156E-77
  in kB      -1.75296    -1.37839    -1.66882    -0.25602    -0.01924    17.40712
  largest force 60.8 meV/Å
point 7
DAV:  13    -0.586368677539E+03    0.63712E-06   -0.56008E-06  4360   0.292E-02
   1 F= -.58636868E+03 E0= -.58636868E+03  d E =-.420651E-82
  in kB      -2.98086    -1.85672    -2.76868     0.05099    -0.23290    16.72548
  largest force 93.8 meV/Å
point 8
DAV:  14    -0.586368680560E+03   -0.40454E-08   -0.50630E-06  4152   0.346E-02
   1 F= -.58636868E+03 E0= -.58636868E+03  d E =-.742487E-88
  in kB      -3.24450    -2.64000    -4.49229    -0.12385    -1.75176    14.85253
  largest force 212.5 meV/Å
point 9
DAV:  14    -0.586371009291E+03   -0.46755E-07   -0.28995E-06  3872   0.233E-02
   1 F= -.58637101E+03 E0= -.58637101E+03  d E =-.465824E-87
  in kB      -3.36786    -1.93270    -2.59282     0.69829    -0.28602    15.40025
  largest force 314.2 meV/Å
point 10
DAV:  11    -0.586371117517E+03    0.38373E-06   -0.13784E-05  5760   0.445E-02
   1 F= -.58637112E+03 E0= -.58637112E+03  d E =-.306188E-79
  in kB      -1.20254    -1.42662    -0.64829     0.38828     0.31395    16.20510
  largest force 145.3 meV/Å
point 11
DAV:  11    -0.586374568174E+03   -0.45203E-06   -0.78738E-06  4856   0.433E-02
   1 F= -.58637457E+03 E0= -.58637457E+03  d E =-.526742E-76
  in kB      -1.27984    -1.65427    -1.46848     0.19603    -0.42584    15.59674
  largest force 67.6 meV/Å
point 12
DAV:  11    -0.586375016827E+03   -0.36672E-06   -0.43525E-06  4160   0.309E-02
   1 F= -.58637502E+03 E0= -.58637502E+03  d E =-.382514E-72
  in kB      -2.13719    -1.79148    -1.89617     0.32406    -0.30823    15.25920
  largest force 65.5 meV/Å
point 13
DAV:  11    -0.586375337358E+03    0.40177E-06   -0.17937E-06  3352   0.315E-02
   1 F= -.58637534E+03 E0= -.58637534E+03  d E =-.613210E-67
  in kB      -2.02853    -1.88738    -1.92804     0.13751    -0.41159    15.32953
  largest force 70.1 meV/Å
point 14
DAV:  11    -0.586374882386E+03   -0.49954E-06   -0.10491E-05  5200   0.440E-02
   1 F= -.58637488E+03 E0= -.58637488E+03  d E =-.666289E-66
  in kB      -1.15152    -1.69708    -1.62645     0.05655    -0.50353    14.95367
  largest force 83.6 meV/Å
point 15
DAV:  11    -0.586375153270E+03    0.74607E-06   -0.85097E-06  4936   0.364E-02
   1 F= -.58637515E+03 E0= -.58637515E+03  d E =-.258132E-65
  in kB      -1.67344    -1.63661    -1.26856     0.11077    -0.35388    15.05690
  largest force 77.3 meV/Å
point 16
DAV:  11    -0.586375148900E+03   -0.71858E-06   -0.34427E-06  3992   0.281E-02
   1 F= -.58637515E+03 E0= -.58637515E+03  d E =-.553998E-65
  in kB      -1.41957    -1.65292    -1.03397     0.27954    -0.01961    14.90221
  largest force 73.4 meV/Å
point 17
DAV:  11    -0.586375562380E+03    0.25041E-06   -0.34545E-06  3752   0.289E-02
   1 F= -.58637556E+03 E0= -.58637556E+03  d E =-.100357E-63
  in kB      -1.71497    -1.80698    -1.50016     0.19830    -0.33616    14.95397
  largest force 11.2 meV/Å
```

The last point's cell, positions and forces are:

```
  volume of cell :      518.89
      direct lattice vectors                 reciprocal lattice vectors
     5.032977563 -0.082906956 -0.000640350     0.197774435 -0.055427719 -0.016180083
     2.267915776  8.082017669  0.035102245     0.002027534  0.123263242 -0.023188640
     1.701794667  2.362654941 12.707901733     0.000004365 -0.000343275  0.078754434

 POSITION                                       TOTAL-FORCE (eV/Angst)
 -----------------------------------------------------------------------------------
      4.68841      7.34150      5.74585         0.000606      0.001829      0.005737
      4.84437      2.83999      6.71608        -0.001316      0.000918     -0.005181
      2.48014      6.67302      1.55904         0.001912      0.001955      0.001353
      2.63385      1.98886      2.46701         0.001033     -0.000026     -0.000067
      6.97600      8.17047     10.01612        -0.003271     -0.002336      0.000015
      2.15996      3.57264     10.91033        -0.000448     -0.000324      0.000568
      4.25322      6.67356      4.64218        -0.006666     -0.002858     -0.008525
      5.37040      2.85579      8.00390         0.003347     -0.003931      0.000621
      6.60795      6.87764      2.56954         0.000966      0.000093     -0.001884
      3.80725      7.02420      1.74609         0.001495     -0.000228     -0.000871
      5.88015      3.83317     10.70556         0.002209     -0.004575      0.002298
      3.05874      3.29730      9.90443         0.000135      0.002313     -0.001396
      2.03523      6.07312      0.42433        -0.002340     -0.002286      0.000021
      3.15024      1.90380      3.75144         0.001969      0.005210      0.000186
      3.28204      8.51277     10.23681         0.003119     -0.004140     -0.002163
      6.08660      8.34082     11.06047         0.000739      0.000792     -0.002835
      3.49850      3.07752      6.62251         0.004744      0.005303     -0.006070
      5.64101      2.57740      5.64065        -0.003199     -0.001377      0.008461
      6.53324      7.81173      8.77554         0.000078      0.002310      0.003151
      2.56240      3.49073     12.23018        -0.003800      0.000141     -0.000472
      6.01095      7.67947      5.93950         0.005253      0.002187      0.002902
      3.76220      7.72256      6.70458        -0.000624      0.002022      0.002204
      1.31071      2.35455      2.39896        -0.000882      0.001569     -0.000593
      3.41148      1.74535      1.36814         0.000017      0.005494      0.000108
      4.65343      4.46371      9.15350        -0.002535      0.002015     -0.000462
      4.92629      5.72958      2.94048         0.001873     -0.000080     -0.001745
      4.36167      7.29098     11.51472        -0.001072      0.004228      0.001140
      7.13160      6.51772      7.27012         0.000514     -0.000794      0.000894
      4.59233      2.29746     12.49740         0.000181     -0.001486     -0.000443
      2.39733      3.77818      4.84276         0.001684     -0.008088      0.000116
      2.31046      1.50880      8.21890        -0.003347      0.001405      0.000789
      5.19766      2.92345      0.62531        -0.002932     -0.003640      0.001439
      5.14534      0.70326      4.08070         0.000557     -0.003616      0.000705
 -----------------------------------------------------------------------------------
    total drift:                               -0.008382     -0.020898      0.010961
```

The levels, in eV, are:

```
on the mesh  k = 0.0000 0.3333 0.0000  highest filled 2.4052  lowest empty 5.3782
on the mesh  k = 0.2500 0.3333 0.5000  highest filled 2.0218  lowest empty 4.6684
```

The gap is 4.6684 − 2.4052 = 2.2632 eV.

Step 2:

```
point 1
DAV:  13    -0.585694535790E+03   -0.11157E-05   -0.80251E-07  3592   0.197E-02
   1 F= -.58569454E+03 E0= -.58569454E+03  d E =-.979549E-85
  in kB      -3.03835    -0.50686     0.50734    -2.46736    -6.56054    63.78158
  largest force 1061.8 meV/Å
point 2
DAV:  15    -0.585965528638E+03    0.10554E-05   -0.42903E-06  4200   0.314E-02
   1 F= -.58596553E+03 E0= -.58596553E+03  d E =-.146194E-32
  in kB      -2.28373    -2.33163    -2.41353    -0.83479    -1.16226    31.17890
  largest force 108.7 meV/Å
point 3
DAV:  14    -0.585968964986E+03   -0.10768E-05   -0.94464E-06  5480   0.393E-02
   1 F= -.58596896E+03 E0= -.58596896E+03  d E =-.392169E-26
  in kB      -1.70217    -0.95904    -0.58560     0.66511     0.54762    31.64380
  largest force 203.7 meV/Å
point 4
DAV:  14    -0.585975345885E+03   -0.22517E-06   -0.30575E-06  3728   0.323E-02
   1 F= -.58597535E+03 E0= -.58597535E+03  d E =-.417417E-26
  in kB      -2.77783    -1.42788    -2.17397     0.51934    -0.10764    31.92541
  largest force 144.7 meV/Å
point 5
DAV:  11    -0.585975642837E+03   -0.96306E-06   -0.11411E-05  5680   0.427E-02
   1 F= -.58597564E+03 E0= -.58597564E+03  d E =-.336462E-21
  in kB      -1.87978    -1.95940    -2.30586    -0.20968    -1.09841    31.40484
  largest force 120.2 meV/Å
point 6
DAV:  13    -0.585976886582E+03    0.64102E-06   -0.31873E-06  3944   0.241E-02
   1 F= -.58597689E+03 E0= -.58597689E+03  d E =-.505765E-21
  in kB      -2.21149    -2.05052    -2.33352     0.22046    -0.41667    30.79066
  largest force 103.1 meV/Å
point 7
DAV:  11    -0.585976751608E+03   -0.18914E-06   -0.14647E-05  5584   0.567E-02
   1 F= -.58597675E+03 E0= -.58597675E+03  d E =-.241893E-15
  in kB      -1.56835    -1.64940    -1.12999     0.18759    -0.19109    31.21879
  largest force 83.7 meV/Å
point 8
DAV:  11    -0.585977800723E+03    0.16206E-06   -0.31002E-06  3816   0.364E-02
   1 F= -.58597780E+03 E0= -.58597780E+03  d E =-.454830E-12
  in kB      -1.59251    -1.70875    -1.49501     0.15099    -0.22759    31.21647
  largest force 11.7 meV/Å
point 9
DAV:  11    -0.585977897200E+03   -0.94733E-07   -0.13559E-06  3048   0.243E-02
   1 F= -.58597790E+03 E0= -.58597790E+03  d E =-.558041-130
  in kB      -1.81683    -1.89325    -1.70285     0.20077    -0.44795    31.17460
  largest force 26.2 meV/Å
point 10
DAV:   8    -0.585977988795E+03   -0.68558E-06   -0.88817E-06  4864   0.382E-02
   1 F= -.58597799E+03 E0= -.58597799E+03  d E =-.140035-117
  in kB      -1.69296    -1.80132    -1.59888     0.14008    -0.36714    31.04777
  largest force 16.2 meV/Å
point 11
DAV:  11    -0.585977131522E+03   -0.35240E-06   -0.28061E-06  4000   0.270E-02
   1 F= -.58597713E+03 E0= -.58597713E+03  d E =-.431447-109
  in kB      -1.31312    -1.47628    -1.16571    -0.01430    -0.17159    30.67115
  largest force 90.1 meV/Å
point 12
DAV:  10    -0.585977966344E+03   -0.98619E-06   -0.13389E-05  5384   0.354E-02
   1 F= -.58597797E+03 E0= -.58597797E+03  d E =-.726745-107
  in kB      -1.41454    -1.56166    -1.22376     0.13138    -0.27760    31.03025
  largest force 20.4 meV/Å
point 13
DAV:  10    -0.585977678324E+03    0.98675E-06   -0.63886E-06  4176   0.255E-02
   1 F= -.58597768E+03 E0= -.58597768E+03  d E =-.826142-108
  in kB      -1.22027    -1.48138    -0.94307     0.09178    -0.13592    30.97936
  largest force 48.2 meV/Å
point 14
DAV:  10    -0.585977975586E+03   -0.43084E-06   -0.49101E-06  3992   0.251E-02
   1 F= -.58597798E+03 E0= -.58597798E+03  d E =-.595570-107
  in kB      -1.47097    -1.62437    -1.32621     0.11986    -0.32226    31.05329
  largest force 21.1 meV/Å
point 15
DAV:   8    -0.585977991170E+03   -0.14025E-06   -0.83935E-06  4760   0.329E-02
   1 F= -.58597799E+03 E0= -.58597799E+03  d E =-.978339-107
  in kB      -1.70701    -1.74130    -1.58517     0.14409    -0.40475    31.11100
  largest force 13.1 meV/Å
```

The last point's cell, positions and forces are:

```
  volume of cell :      512.54
      direct lattice vectors                 reciprocal lattice vectors
     5.006654884 -0.141791166 -0.000417394     0.198233296 -0.052978412 -0.005822374
     2.159559480  8.078962202  0.014771649     0.003478409  0.122890507 -0.022989339
     0.990981268  2.325415539 12.580549898     0.000002493 -0.000146052  0.079514582

 POSITION                                       TOTAL-FORCE (eV/Angst)
 -----------------------------------------------------------------------------------
      4.25465      7.22537      5.63033        -0.003520     -0.002271      0.002675
      4.45501      2.76495      6.71431         0.009386     -0.004708     -0.000959
      2.28964      6.63872      1.49958         0.001534      0.005518      0.001537
      2.49529      2.01410      2.47115        -0.000875      0.000021      0.000461
      6.32140      8.10911      9.85843        -0.005809     -0.003939     -0.000853
      1.51162      3.56122     10.82837        -0.005664      0.004508      0.000451
      3.86743      6.47616      4.56029         0.003283      0.000067      0.001363
      4.85296      2.71185      8.04858         0.002081      0.002393      0.004875
      6.33905      6.82185      2.45483        -0.001751     -0.002155      0.001311
      3.59495      7.05213      1.71369         0.000990      0.000670      0.001366
      5.22766      3.85170     10.64650         0.006210     -0.003177     -0.000064
      2.41904      3.28535      9.82963        -0.001076     -0.000960      0.000443
      1.92910      5.92730      0.40305        -0.001837     -0.004762     -0.007194
      2.97146      1.90378      3.76719         0.000387      0.001070     -0.004050
      2.64382      8.55904     10.09147        -0.004363     -0.000096     -0.002525
      5.39866      8.30969     10.87180         0.004288      0.000497     -0.007268
      3.15777      3.15031      6.54275        -0.012560      0.003593      0.000200
      5.34098      2.42436      5.73092         0.004361     -0.003961      0.000384
      5.92526      7.65569      8.63634         0.003577      0.005153      0.009389
      1.87887      3.42383     12.15330         0.000744      0.001385     -0.000617
      5.56608      7.62223      5.80405        -0.001690      0.000635      0.001144
      3.31197      7.61041      6.57257         0.002589     -0.001784     -0.002843
      1.18242      2.41906      2.39991         0.003697     -0.005956      0.001266
      3.29373      1.77099      1.38756        -0.001379     -0.001199      0.000871
      4.04141      4.40595      9.03843         0.002586     -0.005963     -0.000231
      4.66032      5.66028      2.83211        -0.003156      0.000015      0.002014
      3.66978      7.24502     11.31562        -0.000145     -0.000743      0.000001
      6.61564      6.39685      7.14203        -0.002820      0.000655      0.000365
      3.87764      2.25875     12.40952        -0.003524      0.004841      0.002077
      2.02685      3.77737      4.77037        -0.002228      0.001830     -0.000620
      1.83207      1.48950      8.10897        -0.000181      0.006206     -0.004550
      5.10555      2.89698      0.58136         0.005447      0.001444      0.000106
      4.89506      0.64484      4.05811         0.001419      0.001172     -0.000522
 -----------------------------------------------------------------------------------
    total drift:                               -0.002665      0.000275     -0.005497
```

The levels, in eV, are:

```
on the mesh  k = 0.0000 0.3333 0.0000  highest filled 2.4545  lowest empty 5.3847
on the mesh  k = 0.2500 0.3333 0.5000  highest filled 2.1207  lowest empty 4.8015
```

The gap is 4.8015 − 2.4545 = 2.3470 eV.

Step 3:

```
point 1
DAV:  11    -0.585035142453E+03    0.92214E-06   -0.61383E-06  4696   0.322E-02
   1 F= -.58503514E+03 E0= -.58503514E+03  d E =-.143404E-45
  in kB      -4.07270     0.19984    -0.42261    -1.92051    -8.71745    79.24926
  largest force 1085.6 meV/Å
point 2
DAV:  15    -0.585304294401E+03    0.58188E-06   -0.43891E-06  4224   0.262E-02
   1 F= -.58530429E+03 E0= -.58530429E+03  d E =-.300987E-31
  in kB      -1.47937    -2.53725    -1.93885    -1.33427    -1.37253    47.38480
  largest force 91.3 meV/Å
point 3
DAV:  15    -0.585305510640E+03    0.23114E-06   -0.33719E-06  3968   0.262E-02
   1 F= -.58530551E+03 E0= -.58530551E+03  d E =-.380920E-23
  in kB      -1.92555    -0.28893     0.07388     0.48495     1.04318    46.91191
  largest force 133.8 meV/Å
point 4
DAV:  14    -0.585313738112E+03   -0.79302E-06   -0.98039E-06  5576   0.382E-02
   1 F= -.58531374E+03 E0= -.58531374E+03  d E =-.145338E-27
  in kB      -2.55322    -1.46662    -1.82514     0.69063     0.46250    46.96835
  largest force 163.7 meV/Å
point 5
DAV:  13    -0.585312549491E+03    0.31843E-07   -0.51677E-06  4224   0.298E-02
   1 F= -.58531255E+03 E0= -.58531255E+03  d E =-.118753E-19
  in kB      -1.41007    -2.37193    -1.85884    -0.37696    -1.53122    46.96940
  largest force 168.0 meV/Å
point 6
DAV:  13    -0.585316167926E+03    0.34839E-06   -0.98466E-06  5056   0.338E-02
   1 F= -.58531617E+03 E0= -.58531617E+03  d E =-.978709E-19
  in kB      -1.45027    -1.76889    -1.38369    -0.03077    -0.02484    46.37788
  largest force 21.2 meV/Å
point 7
DAV:  11    -0.585316443470E+03    0.17424E-06   -0.91571E-06  5136   0.369E-02
   1 F= -.58531644E+03 E0= -.58531644E+03  d E =-.212225E-18
  in kB      -2.08841    -1.91491    -1.71191     0.12624    -0.58124    46.32593
  largest force 49.0 meV/Å
point 8
DAV:  11    -0.585316445313E+03   -0.23053E-06   -0.58658E-06  4464   0.316E-02
   1 F= -.58531645E+03 E0= -.58531645E+03  d E =-.464817E-19
  in kB      -1.94181    -1.80703    -1.67138     0.05674    -0.67672    46.33592
  largest force 39.2 meV/Å
point 9
DAV:  10    -0.585316538342E+03    0.10474E-05   -0.69095E-06  4080   0.209E-02
   1 F= -.58531654E+03 E0= -.58531654E+03  d E =-.331199E-19
  in kB      -1.61485    -1.74482    -1.53569     0.02180    -0.47970    46.31740
  largest force 21.2 meV/Å
point 10
DAV:  10    -0.585316571106E+03   -0.58124E-06   -0.73468E-06  3760   0.267E-02
   1 F= -.58531657E+03 E0= -.58531657E+03  d E =-.301449E-17
  in kB      -1.44352    -1.70237    -1.40291    -0.01522    -0.40907    46.24235
  largest force 16.1 meV/Å
```

The last point's cell, positions and forces are:

```
  volume of cell :      507.23
      direct lattice vectors                 reciprocal lattice vectors
     4.980371597 -0.201644090  0.000452608     0.198743040 -0.050503757  0.004476093
     2.050473946  8.066133829 -0.032921986     0.004966705  0.122621896 -0.022212404
     0.290615487  2.250487277 12.488626664     0.000005890  0.000325081  0.080014138

 POSITION                                       TOTAL-FORCE (eV/Angst)
 -----------------------------------------------------------------------------------
      3.81379      7.07221      5.48634         0.003073      0.007012     -0.000910
      4.04352      2.68073      6.72597        -0.000109      0.000867      0.002951
      2.11901      6.60629      1.43710        -0.000077     -0.005096     -0.001520
      2.36417      2.02498      2.47198        -0.002508     -0.001742      0.004473
      5.67123      7.98735      9.70557         0.004988      0.001340      0.004928
      0.89077      3.52358     10.76741        -0.002900     -0.001268      0.005096
      3.48856      6.22301      4.46831        -0.003360     -0.014054     -0.007054
      4.33450      2.59143      8.08581         0.003255      0.001122     -0.000844
      6.10007      6.74115      2.34730         0.003861     -0.004461      0.001425
      3.40658      7.06525      1.68087         0.004242     -0.008112     -0.001724
      4.62563      3.86101     10.57250         0.001315     -0.003437     -0.000990
      1.83376      3.22484      9.80399         0.006125     -0.005610     -0.003176
      1.84077      5.81896      0.36931         0.001970      0.011301      0.000716
      2.80665      1.92870      3.77838        -0.005931     -0.009550      0.005712
      2.01093      8.51035      9.97664         0.000903     -0.001308     -0.002239
      4.71513      8.17194     10.68841        -0.003288     -0.002449      0.001115
      2.79171      3.16412      6.49366        -0.007761      0.010571     -0.000084
      4.99311      2.29044      5.82011         0.003520      0.004539     -0.009512
      5.33916      7.53369      8.46387        -0.004417     -0.003450      0.002814
      1.18203      3.32197     12.10151        -0.003574     -0.002679     -0.002775
      5.11358      7.52458      5.63527         0.005086      0.011504      0.005096
      2.85461      7.48221      6.39998        -0.006343      0.005402      0.006162
      1.05945      2.44574      2.38034        -0.002317      0.009637     -0.001912
      3.18998      1.75280      1.41338         0.009879     -0.006589     -0.007006
      3.44210      4.33664      8.94662         0.000815      0.000233     -0.002394
      4.41479      5.56950      2.71501         0.001016     -0.000914      0.002475
      2.97190      7.13347     11.17036        -0.004519      0.006478     -0.001754
      6.09748      6.27098      7.00665        -0.000286     -0.003271     -0.003928
      3.14724      2.17453     12.36051         0.002250     -0.006707      0.002119
      1.66446      3.76543      4.72673        -0.000012      0.006773     -0.003972
      1.33665      1.43920      8.06003        -0.002722     -0.000204      0.003837
      5.00489      2.86562      0.54032         0.000995      0.001281     -0.000317
      4.64001      0.59057      4.05512        -0.003170      0.002839      0.003191
 -----------------------------------------------------------------------------------
    total drift:                               -0.000237      0.003380      0.002086
```

The levels, in eV, are:

```
on the mesh  k = 0.0000 0.3333 0.0000  highest filled 2.4936  lowest empty 5.3451
on the mesh  k = -0.2500 0.3333 0.5000  highest filled 2.2776  lowest empty 4.9089
```

The gap is 4.9089 − 2.4936 = 2.4153 eV.

Step 4:

```
point 1
DAV:  11    -0.584132971601E+03    0.16454E-05   -0.60271E-06  4552   0.330E-02
   1 F= -.58413297E+03 E0= -.58413297E+03  d E =-.307006E-45
  in kB      -4.57629     0.91526    -0.00253    -1.90199   -10.79753    93.75721
  largest force 1124.1 meV/Å
point 2
DAV:  15    -0.584415642800E+03    0.13504E-06   -0.50650E-06  4544   0.285E-02
   1 F= -.58441564E+03 E0= -.58441564E+03  d E =-.115223E-19
  in kB      -1.54611    -2.75764    -2.12135    -1.97036    -1.99864    59.59780
  largest force 147.0 meV/Å
point 3
DAV:  15    -0.584419276599E+03    0.12543E-05   -0.15079E-06  3744   0.222E-02
   1 F= -.58441928E+03 E0= -.58441928E+03  d E =-.540147E-20
  in kB      -2.33747    -0.25964     0.15305     0.53514     1.13743    57.15408
  largest force 187.8 meV/Å
point 4
DAV:  15    -0.584446241371E+03    0.75535E-06   -0.77333E-06  5168   0.362E-02
   1 F= -.58444624E+03 E0= -.58444624E+03  d E =-.673378E-27
  in kB      -4.70689    -1.35746    -2.49858     1.75445     0.13282    56.57585
  largest force 336.1 meV/Å
point 5
DAV:  13    -0.584452947825E+03    0.53882E-06   -0.12172E-05  5400   0.627E-02
   1 F= -.58445295E+03 E0= -.58445295E+03  d E =-.106786E-32
  in kB      -2.35669    -2.30636    -2.09038     0.15297    -1.64355    55.64480
  largest force 233.6 meV/Å
point 6
DAV:  13    -0.584465065003E+03   -0.75597E-06   -0.14345E-05  6336   0.519E-02
   1 F= -.58446507E+03 E0= -.58446507E+03  d E =-.878281E-35
  in kB      -3.18132    -2.59929    -4.56332     0.67137    -0.91839    52.85938
  largest force 321.1 meV/Å
point 7
DAV:  17    -0.584479130792E+03    0.18073E-07   -0.16538E-06  3360   0.251E-02
   1 F= -.58447913E+03 E0= -.58447913E+03  d E =-.171711E-34
  in kB      -4.36293    -2.51201    -4.83575     0.66978     0.21855    49.94069
  largest force 370.2 meV/Å
point 8
DAV:  16    -0.584499198038E+03   -0.16260E-06   -0.16512E-06  3424   0.253E-02
   1 F= -.58449920E+03 E0= -.58449920E+03  d E =-.143801E-33
  in kB      -3.11148    -1.66418    -3.94797     0.30768     0.83047    47.82647
  largest force 373.9 meV/Å
point 9
DAV:  16    -0.584528831917E+03    0.60840E-06   -0.22068E-06  3480   0.293E-02
   1 F= -.58452883E+03 E0= -.58452883E+03  d E =-.240166E-28
  in kB      -0.96987    -0.87582    -1.10287     0.05613     0.43871    47.74834
  largest force 237.9 meV/Å
point 10
DAV:  15    -0.584554386349E+03   -0.12677E-05   -0.18043E-06  3624   0.243E-02
   1 F= -.58455439E+03 E0= -.58455439E+03  d E =-.633754E-23
  in kB      -1.25918    -1.98582    -2.72541     0.64901    -0.72072    47.32422
  largest force 270.7 meV/Å
point 11
DAV:  15    -0.584466163172E+03   -0.27504E-06   -0.83749E-06  4536   0.347E-02
   1 F= -.58446616E+03 E0= -.58446616E+03  d E =-.635543E-29
  in kB       8.08987     5.57646     3.55052    -5.84513    -6.43510    50.51955
  largest force 2114.5 meV/Å
point 12
DAV:  14    -0.584567533624E+03   -0.77801E-06   -0.61400E-06  4248   0.325E-02
   1 F= -.58456753E+03 E0= -.58456753E+03  d E =-.500614E-18
  in kB      -0.68187    -1.47748    -1.77078     0.08696    -0.89548    47.02945
  largest force 122.4 meV/Å
point 13
DAV:  13    -0.584580501228E+03    0.73949E-07   -0.59499E-06  4840   0.377E-02
   1 F= -.58458050E+03 E0= -.58458050E+03  d E =-.121805E-20
  in kB      -0.52219    -1.27423    -1.86740    -0.30288    -0.74783    46.71362
  largest force 154.3 meV/Å
point 14
DAV:  14    -0.584592379183E+03   -0.75249E-06   -0.86829E-06  5480   0.320E-02
   1 F= -.58459238E+03 E0= -.58459238E+03  d E =-.513883E-30
  in kB      -3.06549    -0.63357    -1.70628     0.31068    -2.07134    45.83880
  largest force 340.1 meV/Å
point 15
DAV:  15    -0.584595026260E+03   -0.14222E-06   -0.46059E-06  4536   0.261E-02
   1 F= -.58459503E+03 E0= -.58459503E+03  d E =-.113942E-29
  in kB      -3.13581    -2.72110    -5.93434     0.70040    -0.06504    44.77797
  largest force 604.7 meV/Å
point 16
DAV:  13    -0.584609919040E+03   -0.52776E-06   -0.76877E-06  4776   0.373E-02
   1 F= -.58460992E+03 E0= -.58460992E+03  d E =-.105483E-20
  in kB       0.67994    -1.70658    -2.00587    -1.02526     0.64064    45.65379
  largest force 335.2 meV/Å
point 17
DAV:  13    -0.584614654144E+03   -0.19143E-06   -0.99046E-06  4808   0.465E-02
   1 F= -.58461465E+03 E0= -.58461465E+03  d E =-.169741E-33
  in kB      -1.95941    -0.11519     0.21987    -0.24287    -1.19072    46.11270
  largest force 306.1 meV/Å
point 18
DAV:  13    -0.584628282645E+03    0.65389E-06   -0.83931E-06  4712   0.448E-02
   1 F= -.58462828E+03 E0= -.58462828E+03  d E =-.291729E-16
  in kB      -2.66473    -1.56949    -1.78429     0.15124    -1.27359    44.80085
  largest force 241.5 meV/Å
```

The last point's cell, positions and forces are:

```
  volume of cell :      504.59
      direct lattice vectors                 reciprocal lattice vectors
     4.963271532 -0.263113067  0.003385706     0.198963610 -0.047280411  0.014616460
     1.949320314  8.157528275 -0.147266386     0.006411675  0.120683387 -0.020530491
    -0.400279113  2.108453467 12.269012084     0.000022055  0.001461624  0.081255692

 POSITION                                       TOTAL-FORCE (eV/Angst)
 -----------------------------------------------------------------------------------
      3.37804      7.03710      5.24485         0.001009      0.010640      0.028315
      3.70949      2.53517      6.73476        -0.129554      0.023738      0.008144
      1.74199      6.52877      1.34494        -0.000181     -0.029734     -0.025620
      2.11609      1.96909      2.41740         0.045086      0.017673     -0.054383
      5.02682      7.86602      9.38606        -0.011991     -0.024926     -0.067015
      0.60580      3.71942     10.50381         0.114156     -0.041703     -0.027982
      3.02346      6.05497      4.36608         0.003649      0.006823     -0.022435
      4.06722      2.62900      8.07549        -0.031340      0.052197     -0.041669
      5.69369      6.62087      2.23795        -0.005466      0.006487     -0.012149
      3.01819      7.02542      1.60760        -0.016459     -0.001974     -0.019145
      4.86160      4.50419      9.99493        -0.081190      0.176856     -0.143068
      1.80744      3.24861      9.97129         0.011582     -0.014530      0.017112
      1.52566      5.69717      0.29885         0.026889      0.019898      0.018241
      2.51749      1.83995      3.73331         0.025503     -0.008743      0.016434
      1.37720      8.33334      9.73242        -0.062318     -0.012189     -0.026641
      3.99750      8.02767     10.28122         0.008374     -0.025952     -0.029894
      2.40973      2.89299      6.48324         0.155742     -0.021999      0.016206
      4.63860      2.08173      5.83635        -0.031947     -0.015172     -0.014750
      4.78479      7.59300      8.05365         0.044221      0.047469      0.133894
      0.19606      3.15938     11.69703        -0.015778     -0.133815      0.146739
      4.69177      7.46721      5.30031        -0.052634     -0.027268      0.030468
      2.43955      7.57199      6.12054         0.020443     -0.014290     -0.004822
      0.84954      2.47410      2.29733         0.030854     -0.044620     -0.012338
      2.96349      1.62767      1.38842        -0.103254      0.044122      0.044943
      3.15142      4.41797      8.78273        -0.009072      0.001272      0.006760
      4.00061      5.46801      2.59822         0.014292     -0.015556     -0.008049
      2.26323      6.96019     10.91704         0.001909     -0.002257      0.016283
      5.66682      6.25986      6.73428        -0.007154      0.018291     -0.006008
      4.11571     10.06137     12.02283        -0.028014      0.030367     -0.001835
      1.32673      3.63037      4.70647         0.026042     -0.019074      0.030182
      0.99306      1.31157      7.94194         0.029033     -0.010421      0.008630
      4.75924      2.80593      0.45492         0.002987     -0.001013     -0.000879
      4.31320      0.46531      3.95085         0.024584      0.009401     -0.003669
 -----------------------------------------------------------------------------------
    total drift:                                0.000989      0.009632     -0.002745
```

The levels, in eV, are:

```
on the mesh  k = 0.0000 0.3333 0.5000  highest filled 2.6331  lowest empty 5.2581
on the mesh  k = 0.5000 0.0000 0.5000  highest filled 1.9859  lowest empty 4.8839
```

The gap is 4.8839 − 2.6331 = 2.2508 eV.

The table follows the longest of each kind of bond that the unstrained crystal has, which are the contacts within 1.2 times an atom's nearest distance and under 1 Å longer than the sum of the covalent radii, or else under 1.1 times that sum, counting only a cation's distances to anions. Together, the steps are:

| strain (%) | stress (GPa) | energy (meV/atom) | volume (Å³/atom) | space group | gap on the mesh (eV) | longest B–O (Å) | longest Pb–O (Å) | longest Sn–O (Å) |
| --- | --- | --- | --- | --- | --- | --- | --- | --- |
| 0.00 | 0.019 | 0.00 | 15.940 | P1 | 2.163 | 1.386 | 2.763 | 2.096 |
| 5.31 | 1.495 | 4.02 | 15.724 | P1 | 2.263 | 1.391 | 2.933 | 2.114 |
| 10.52 | 3.111 | 16.07 | 15.532 | P1 | 2.347 | 1.393 | 3.043 | 2.125 |
| 15.64 | 4.624 | 36.11 | 15.371 | P1 | 2.415 | 1.393 | 3.211 | 2.141 |
| 20.74 | 4.480 | 56.97 | 15.291 | P1 | 2.251 | 1.396 | 4.331 | 2.176 |

At step 4 the atoms were still moving when the relaxation stopped, with a force of 242 meV/Å, so that row is no relaxed state. In the relaxed steps the other five stresses stay within 0.024 GPa of the unstrained cell's. The first step's rise in stress over its strain is 27.8 GPa. The work of a step is the mean of stress times volume at its two ends, times its logarithmic strain, summed over the components. Up to step 3 that comes to 36.1 meV per atom, against a rise in energy of 36.1.

The stress was at its highest in the last relaxed step, and the next step did not settle, so that stress, 4.62 GPa at a strain of 15.6%, is only a lower bound on this path's strength. By the last relaxed step a new bond has formed, Pb–O, from 3.68 Å at rest to 2.81, so the structure is rearranging and not only stretching. A contact that was no bond at rest counts as a new one once it comes from beyond 1.25 to within 1.15 times its atom's nearest distance at rest, or from beyond 1.5 to within 1.2, if it is then under 1 Å longer than the sum of the covalent radii.

### All the loads

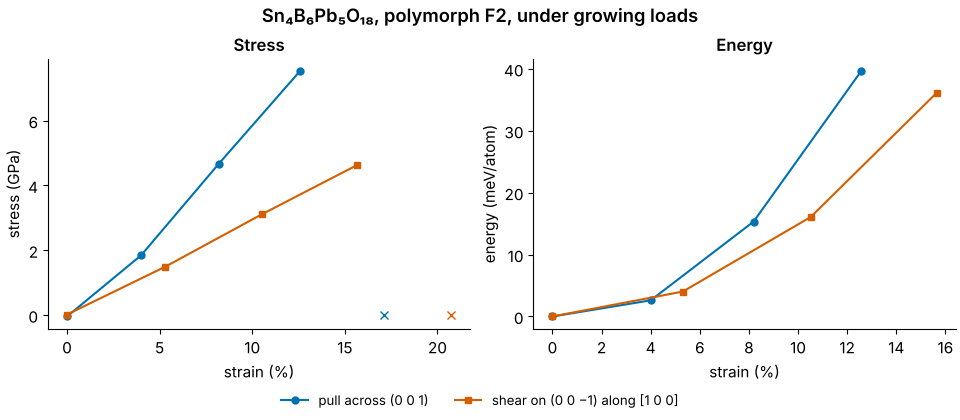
The stress (left) and the energy (right) of polymorph F2 along each load, with the other strains and the atoms relaxed at every step. A curve that ends without a peak gives only a lower bound on its strength. A cross at zero stress marks the strain of a further step, which isn't drawn since its atoms didn't settle.

This structure's mechanical stability is undecided, so a strain that broke its symmetry might meet no resistance. In the pull across (0 0 1), step 1 stopped short of the limits, with a force of 33 meV/Å. In the pull across (0 0 1), the atoms were still moving when the last step stopped, with a force of 215 meV/Å. In the shear on (0 0 −1) along [1 0 0], the atoms were still moving when the last step stopped, with a force of 242 meV/Å. By then one Pb–O contact had come from 3.24 Å at rest to a bond's 2.60, so the structure may have been changing into another. These strengths are for a perfect crystal at 0 K, with its symmetry kept, and along these loads alone. The weakest direction may be another, and vibrations and flaws would lower them all. Their ranges come from the steps' size alone, and leave out the k-mesh and the functional's error.

These runs' unstrained cell had stopped short of its minimum: a later relaxation ended slightly lower, with some atoms well away from their places here. So the values may be off by more than their error bars or ranges, most of all for the softest strains.
